# Simulated properties of V2Fe5Te2S8, polymorph S938

The nominal charges in V2Fe5Te2S8 are V +5, Fe +2, Te -2 and S -2. A structure search gave the polymorphs and their orderings their names. “The learned potential” is the interatomic potential of that search. Our DFT code, like VASP, is a plane-wave DFT code. These logs supplement a report on the compound, whose other calculations supply the inputs that aren't derived here.

S938, an ordered state, as partly relaxed in r²SCAN+rVV10 with no U, in fractional coordinates:
P1; a 3.535, b 6.114, c 28.478, α 92.2, β 90.4, γ 90.2
V 0.567 0.218 0.198
V 0.083 0.159 0.802
V 0.064 0.726 0.198
V 0.575 0.643 0.802
Fe 0.572 0.238 0.297
Fe 0.068 0.135 0.704
Fe 0.591 0.918 0.401
Fe 0.571 0.278 0.597
Fe 0.058 0.429 0.498
Fe 0.067 0.744 0.296
Fe 0.573 0.632 0.702
Fe 0.048 0.425 0.400
Fe 0.067 0.782 0.601
Fe 0.581 0.931 0.495
Te 0.583 0.301 0.049
Te 0.580 0.279 0.951
Te 0.579 0.783 0.952
Te 0.583 0.797 0.049
S 0.562 0.548 0.156
S 0.078 0.493 0.847
S 0.069 0.398 0.251
S 0.575 0.309 0.749
S 0.569 0.575 0.349
S 0.070 0.447 0.650
S 0.562 0.262 0.450
S 0.075 0.108 0.549
S 0.063 0.048 0.154
S 0.584 0.992 0.844
S 0.566 0.899 0.251
S 0.075 0.805 0.749
S 0.074 0.072 0.350
S 0.566 0.954 0.651
S 0.080 0.758 0.451
S 0.566 0.612 0.550
V has 6 S at 2.36–2.59 Å; Fe has 6 S at 2.39–2.58 Å; Te–Te contacts of 2.78–3.08 Å.
By those neighbours, the V polyhedra share edges with one another and form sheets; the Fe polyhedra share corners, edges and faces with one another and form sheets. All the bonds between cations and anions together form isolated groups and sheets.

A calculation below may use another cell or other axes, or relax the structure again.

## Magnetism of V2Fe5Te2S8, polymorph S938

These runs look for the magnetic ground state. They fix a Hubbard U, try several fillings of the open shells, and go on to compare spin orders where there are any to compare.

Starting structure, polymorph S938, from a relaxation in r²SCAN+rVV10 that didn't meet its tolerances
atoms  volume (Å³ an atom)
34     18.087

Our DFT code, linear response in r²SCAN+U, polymorph S938, in a first state, with U in = Fe 4.0 eV, V 4.0 eV, cell repeated 2×1×1
Crystal: 68 atoms, lattice volume = 1229.933 Å³
The response gave no U.

Our DFT code, linear response in r²SCAN+U, polymorph S938, in the lowest state of the search below, with U in = Fe 4.0 eV, V 4.0 eV, cell repeated 2×1×1
Crystal: 68 atoms, lattice volume = 1229.933 Å³
The response gave no U.

U by element, polymorph S938. The U used comes from the state before the last search, as the mean over that element's sites, and the last column is how far it moves when recalculated in that search's lowest state
element  U used (eV)  from                           change (eV)
Fe       4.0          not calculated: a trial value  no usable value
V        4.0          not calculated: a trial value  no usable value

Occupation-matrix control in r²SCAN+U, polymorph S938, V with 0 electrons: 1 of 1 starts converged (the shell has 1 high-spin filling), and the lowest 1 are listed. Heights are counted from the state that the search began with, which lies below them all
start           above lowest (eV an ion)  gap (eV)  moments (μB)
↑ none, ↓ none  0.0640                    0.00      S |m| 0.11 to 0.18 V |m| 1.83 to 2.15 Fe |m| 3.53 to 3.61

Occupation-matrix control in r²SCAN+U, polymorph S938, Fe with 6 electrons: 9 of 9 starts converged (the shell has 5 high-spin fillings), and the lowest 9 are listed. Heights are counted from the state that the search began with, which lies below them all
start                         above lowest (eV an ion)  gap (eV)  moments (μB)
↑ z2 xz yz x2-y2 xy, ↓ xy     0.0430                    0.00      S |m| 0.05 to 0.18 V |m| 1.91 to 2.26 Fe |m| 3.54 to 3.61
↑ z2 xz yz x2-y2 xy, ↓ yz     0.0442                    0.00      S |m| 0.04 to 0.18 V |m| 1.91 to 2.26 Fe |m| 3.54 to 3.61
↑ z2 xz yz x2-y2 xy, ↓ xz     0.0450                    0.00      S |m| 0.05 to 0.18 V |m| 1.91 to 2.25 Fe |m| 3.54 to 3.61
↑ z2 xz yz x2-y2 xy, ↓ z2     0.0460                    0.00      S |m| 0.04 to 0.18 V |m| 1.91 to 2.26 Fe |m| 3.54 to 3.60
↑ z2 xz yz x2-y2 xy, ↓ x2-y2  0.0466                    0.00      S |m| 0.05 to 0.18 V |m| 1.91 to 2.20 Fe |m| 3.54 to 3.60
↑ xz yz x2-y2 xy, ↓ xz xy     0.4439                    0.00      S |m| 0.01 to 0.25 V |m| 1.85 to 1.88 Fe |m| 2.10 to 3.54
↑ xz yz x2-y2 xy, ↓ yz xy     0.6232                    0.00      S |m| 0.03 to 0.24 V |m| 1.84 to 1.88 Fe |m| 2.04 to 3.53
↑ xz x2-y2 xy, ↓ xz x2-y2 xy  0.9915                    0.00      S |m| 0.00 to 0.12 V |m| 1.86 to 2.19 Fe |m| 0.00 to 2.22
↑ xz yz xy, ↓ xz yz xy        0.9977                    0.00      S |m| 0.00 to 0.13 V |m| 1.87 to 2.25 Fe |m| 0.00 to 0.04

The routes to the ground state at that U, polymorph S938. Each is named for its start, which the run is free to leave. The fillings tried have the nominal charge's count of electrons, or one within an electron of it. Where none of them beat the state that the search began with, an element's lowest filling is that state's
route                          E (eV)         gap (eV)  moments (μB)
lowest of all                  -98997.32585   0.0       S |m| 0.00 to 0.15 V +1.91,+1.96,+2.26,+1.96 Fe |m| 3.45 to 3.56
each element's lowest filling  -98996.89931   0.0       S |m| 0.05 to 0.18 V +1.91,+1.96,+2.26,+1.97 Fe |m| 3.54 to 3.61
Our code's search              -98995.94395   0.0       S |m| 0.04 to 0.18 V +1.91,+1.96,+2.26,+1.96 Fe |m| 0.15 to 3.61
U-ramping                      not converged            none

Unlike fillings after relaxation of the cell and atoms in r²SCAN+U+D4, polymorph S938. The spin orders are calculated on filling 1
state      atoms  volume (Å³ an atom)  space group  E (eV)        gap (eV)  moments (μB)
filling 1  34     19.629               P1           -99004.51621  0.0       S |m| 0.03 to 0.15 V +1.99,+1.94,+2.48,+1.95 Fe |m| 3.61 to 3.65
filling 2  34     19.621               P1           -99004.51533  0.0       S |m| 0.03 to 0.15 V +1.99,+1.94,+2.48,+1.95 Fe |m| 3.61 to 3.64
filling 3  34     19.627               P1           -99004.51601  0.0       S |m| 0.03 to 0.15 V +1.99,+1.94,+2.48,+1.95 Fe |m| 3.61 to 3.64

The primitive cell to which the supercells and wavevectors below refer, and its spins, polymorph S938
a =   3.6276   0.0124  -0.0186  (Å; length 3.628)
b =   0.0134   6.2683  -0.0916  (Å; length 6.269)
c =  -0.2075  -1.3511  29.3712  (Å; length 29.403)
element  fractional position   moment (μB)
V        0.6063 0.8373 0.8093  +1.99
V        0.0554 0.8009 0.1932  +1.94
V        0.1069 0.3380 0.8086  +2.48
V        0.5550 0.3026 0.1933  +1.95
Fe       0.5947 0.8170 0.7037  +3.61
Fe       0.0642 0.8448 0.2994  +3.61
Fe       0.5881 0.1227 0.6034  +3.63
Fe       0.5702 0.7076 0.4004  +3.65
Fe       0.0773 0.5763 0.5015  +3.63
Fe       0.0980 0.3155 0.7049  +3.64
Fe       0.5606 0.3446 0.2993  +3.61
Fe       0.0895 0.6232 0.6035  +3.64
Fe       0.0702 0.2073 0.4004  +3.65
Fe       0.5822 0.0763 0.5016  +3.63

The order that is called the lowest from here on, polymorph S938
uuuudduuddduud in 100/010/001

Our DFT code, HSE06, polymorph S938, the lowest order, run in supercell 100/010/001
Crystal: 34 atoms, lattice volume = 667.396 Å³
Magnetization: 0.8333 μB (186.4167 up, 185.5833 down)
Absolute magnetization: 47.2209 μB (∫|ρ↑−ρ↓|, with the PAW one-centre terms)
E sigma→0 (E₀):  -98838.661251 eV

Our DFT code, HSE06, polymorph S938, a rival (ududdduuddduud in 100/010/001), run in supercell 100/010/001
Crystal: 34 atoms, lattice volume = 667.396 Å³
Magnetization: -7.1667 μB (182.4167 up, 189.5833 down)
Absolute magnetization: 47.3356 μB (∫|ρ↑−ρ↓|, with the PAW one-centre terms)
E sigma→0 (E₀):  -98838.595582 eV

That rival above the lowest order, polymorph S938. It is the closest among the orders that fit one supercell with the lowest, kept their moments before the hybrid and differ from it in the fitted pairs' alignments. The hybrid's difference is rounded to a hundredth of a meV
functional  meV a primitive cell
r²SCAN+U    6.754
HSE06       65.670
a hybrid run here has next to no gap, so its net moment needn't follow its count of spins, and the difference can include a change of band filling

The lowest order after its own relaxation in r²SCAN+U+D4, polymorph S938
state         atoms  volume (Å³ an atom)  space group  E (eV)       gap (eV)  moments (μB)
lowest order  34     19.418               P1           -99005.0833  0.0       S |m| 0.00 to 0.13 V +1.93,+1.87,+2.43,+1.88 Fe |m| 3.54 to 3.58



Our DFT code, the lowest of the runs with spin–orbit coupling, polymorph S938. Fully relativistic potentials give this energy a zero of its own.
r²SCAN+U gives a shell that isn't half full too little orbital moment, in an f shell by several times, so its orbital and total moments here are unreliable
Magnetization: |M| = 0.7955 μB,  M = (+0.5636, +0.5615, -0.0026) μB
E sigma→0 (E₀):  -98933.752248 eV
--- Hubbard shell moments (per corrected site; Tr N in electrons; μ in μ_B) ---
  shell 0 (V): Tr N=3.4219  μ_S=(+1.6062, +1.6065, -0.0002)  μ_L=(-0.0160, -0.0211, +0.0054)  μ=(+1.5902, +1.5854, +0.0052)
  shell 1 (V): Tr N=3.4075  μ_S=(+1.5488, +1.5489, +0.0001)  μ_L=(-0.0258, -0.0256, -0.0006)  μ=(+1.5229, +1.5233, -0.0005)
  shell 2 (V): Tr N=3.6232  μ_S=(+2.0528, +2.0520, -0.0001)  μ_L=(-0.0173, -0.0213, +0.0002)  μ=(+2.0356, +2.0307, +0.0001)
  shell 3 (V): Tr N=3.4108  μ_S=(+1.5536, +1.5536, -0.0000)  μ_L=(-0.0260, -0.0247, -0.0003)  μ=(+1.5275, +1.5288, -0.0003)
  shell 4 (Fe): Tr N=6.2928  μ_S=(-2.5888, -2.5890, -0.0003)  μ_L=(-0.0336, -0.0400, -0.0087)  μ=(-2.6224, -2.6290, -0.0090)
  (the other shells' lines are left out)

On the structure relaxed in HSE06+D4, polymorph S938 (34 atoms, P1, 17.742 Å³ an atom). The gaps are between the points of a coarse k-mesh, and so are upper limits
method and order          E (eV)        gap (eV)  net moment (μB)  moments (μB)
HSE06+D4, lowest order    -98842.48749  0.0       0.67             S |m| 0.00 to 0.11 V +1.72,+1.84,+1.91,+1.71 Fe |m| 0.00 to 3.49
HSE06+D4, parallel spins  -98847.36264  0.0       32.67            V +1.74,+1.93,+1.93,+1.75 Fe |m| 0.15 to 3.51
runs in which some moments turned over or changed size, to under a third, and which so ended in another state than they started in: the first row; the second row
runs in which an ion fell to a lower spin than it had in that relaxation, so that their energies don't compare spin orders: the first row; the second row

The lowest order's own cell after that relaxation, and its moments over 0.3 μB, polymorph S938
a =   3.3522   0.0031   0.0034  (Å; length 3.352)
b =  -0.0030   6.2571   0.0198  (Å; length 6.257)
c =  -0.0119  -0.8388  28.7561  (Å; length 28.768)
element  fractional position   moment (μB)
V        0.5838 0.7870 0.8095  +1.71
V        0.0653 0.8352 0.1939  +1.84
V        0.0862 0.2872 0.8054  +1.85
V        0.5702 0.3340 0.1915  +1.71
Fe       0.5713 0.7802 0.7030  -3.48
Fe       0.0586 0.8553 0.2967  -3.43
Fe       0.5743 0.0936 0.6009  +1.80
Fe       0.5620 0.7064 0.3993  +3.45
Fe       0.0686 0.5554 0.5011  -3.44
Fe       0.0884 0.2771 0.7029  -3.44
Fe       0.5684 0.3571 0.2963  -3.47
Fe       0.0755 0.5946 0.6023  +3.41
Fe       0.0613 0.2048 0.3989  +3.44
Fe       0.5593 0.0553 0.5018  -3.46

Our DFT code, HSE06+D4, polymorph S938: the lowest order once more, with slower mixing, since none of the final hybrid runs ended in it. It is on the structure that r²SCAN+U+D4 relaxed, at 500 eV and on a 3×2×1 k-mesh
Crystal: 34 atoms, lattice volume = 660.220 Å³
Magnetization: 1.0000 μB (186.5000 up, 185.5000 down)
Absolute magnetization: 47.6785 μB (∫|ρ↑−ρ↓|, with the PAW one-centre terms)
E sigma→0 (E₀):  -98851.202615 eV
gap on that mesh (eV): 0.000
element  moment in r²SCAN+U (μB)  in HSE06 (μB)
V        +1.93                    +1.79
V        +1.87                    +1.77
V        +2.44                    +2.28
V        +1.88                    +1.77
Fe       -3.56                    -3.52
Fe       -3.56                    -3.52
Fe       +3.55                    +3.50
Fe       +3.55                    +3.50
Fe       -3.54                    -3.49
Fe       -3.58                    -3.52
Fe       -3.56                    -3.52
Fe       +3.56                    +3.51
Fe       +3.55                    +3.51
Fe       -3.54                    -3.50
this energy is below that of the earlier row "HSE06+D4, lowest order", so that run had converged to an excited state, and isn't the hybrid's ground state

### Limits

An order is the lowest only among the collinear ones that were tried, and on the one state of the open shells that they started from. Any temperature is for classical spins with fitted couplings. For an open f shell that isn't half filled, those leave out the shell's large anisotropy, and the temperature is no prediction.

## Thermal expansion and heat capacity of polymorph S938

The phonons here are calculated in the learned interatomic potential that was used for the structure search.

A harmonic crystal doesn't expand. A real one does because its frequencies change with strain, so that straining it can lower the phonons' free energy at the cost of some elastic energy. Two routes are taken. The first expands to first order about the static structure, which gives every direction. The second finds the least of the free energy over several volumes, which also gives the bulk modulus against temperature, but it keeps the static shape of the cell at each volume. Neither includes the change of frequency that the phonons' own amplitudes bring.

### Polymorph S938

The structure (P1, 34 atoms) was taken from DFT and relaxed again in the learned potential, since phonons need a structure at rest in the forces that are used. Its volume went from 18.087 to 17.960 Å³ per atom, a change of −0.7%, and the furthest that an atom moved within the cell was 0.195 Å. The conventional cell is then a = 3.491, b = 6.111 and c = 28.641 Å, with α = 92.0°, β = 90.0° and γ = 90.0°.

The force constants come from moving each of the 34 atoms of the primitive cell by ±0.02 Å along three axes, in a supercell of 2108 atoms whose shortest repeat is 36.2 Å. On a mesh of 20×10×2 wave vectors, which avoids Γ, the frequencies reach 10.01 THz and average 5.42 THz. As interpolated, the lowest is imaginary, at 1.62i THz, and the 0.22% of the modes that are imaginary or under 0.1 THz are left out of every sum.

The softest interpolated modes were calculated again in supercells that hold their wave vectors, which are given in the conventional cell's reciprocal axes.

| q | Atoms in the supercell | Lowest mode as interpolated (THz) | Calculated directly (THz) |
| --- | --- | --- | --- |
| (−3/14, −2/7, −2/7) | 476 | 1.78i | 2.07i |
| (1/4, 1/4, 0) | 136 | 1.61i | 2.12i |

The mesh's modes are spread as follows, per atom of the crystal. Each mode is divided among the elements by their shares of its kinetic energy.

| Frequency (THz) | All | S | V | Fe | Te |
| --- | --- | --- | --- | --- | --- |
| 0.00 to 0.33 | 0.0026 | 0.0000 | 0.0000 | 0.0000 | 0.0026 |
| 0.33 to 0.67 | 0.0163 | 0.0009 | 0.0004 | 0.0010 | 0.0140 |
| 0.67 to 1.00 | 0.0396 | 0.0019 | 0.0011 | 0.0017 | 0.0349 |
| 1.00 to 1.33 | 0.0412 | 0.0032 | 0.0018 | 0.0032 | 0.0331 |
| 1.33 to 1.67 | 0.0644 | 0.0060 | 0.0040 | 0.0059 | 0.0485 |
| 1.67 to 2.00 | 0.0603 | 0.0088 | 0.0061 | 0.0104 | 0.0350 |
| 2.00 to 2.34 | 0.1163 | 0.0220 | 0.0147 | 0.0503 | 0.0294 |
| 2.34 to 2.67 | 0.1832 | 0.0334 | 0.0294 | 0.0862 | 0.0343 |
| 2.67 to 3.00 | 0.2176 | 0.0370 | 0.0352 | 0.1188 | 0.0268 |
| 3.00 to 3.34 | 0.1688 | 0.0311 | 0.0378 | 0.0884 | 0.0115 |
| 3.34 to 3.67 | 0.1824 | 0.0315 | 0.0454 | 0.0959 | 0.0096 |
| 3.67 to 4.00 | 0.1532 | 0.0188 | 0.0328 | 0.0981 | 0.0034 |
| 4.00 to 4.34 | 0.0931 | 0.0125 | 0.0212 | 0.0575 | 0.0019 |
| 4.34 to 4.67 | 0.0682 | 0.0069 | 0.0052 | 0.0546 | 0.0016 |
| 4.67 to 5.01 | 0.0644 | 0.0042 | 0.0020 | 0.0567 | 0.0015 |
| 5.01 to 5.34 | 0.0587 | 0.0070 | 0.0007 | 0.0299 | 0.0211 |
| 5.34 to 5.67 | 0.1066 | 0.0455 | 0.0011 | 0.0229 | 0.0371 |
| 5.67 to 6.01 | 0.0703 | 0.0559 | 0.0008 | 0.0135 | 0.0000 |
| 6.01 to 6.34 | 0.0585 | 0.0490 | 0.0007 | 0.0089 | 0.0000 |
| 6.34 to 6.67 | 0.0647 | 0.0538 | 0.0008 | 0.0101 | 0.0000 |
| 6.67 to 7.01 | 0.0599 | 0.0513 | 0.0008 | 0.0077 | 0.0000 |
| 7.01 to 7.34 | 0.0766 | 0.0654 | 0.0015 | 0.0097 | 0.0000 |
| 7.34 to 7.67 | 0.1271 | 0.1115 | 0.0032 | 0.0123 | 0.0000 |
| 7.67 to 8.01 | 0.1188 | 0.1034 | 0.0041 | 0.0113 | 0.0000 |
| 8.01 to 8.34 | 0.1160 | 0.0973 | 0.0108 | 0.0079 | 0.0000 |
| 8.34 to 8.68 | 0.1769 | 0.1482 | 0.0218 | 0.0069 | 0.0000 |
| 8.68 to 9.01 | 0.1915 | 0.1658 | 0.0190 | 0.0067 | 0.0000 |
| 9.01 to 9.34 | 0.1376 | 0.1207 | 0.0130 | 0.0039 | 0.0000 |
| 9.34 to 9.68 | 0.1015 | 0.0822 | 0.0173 | 0.0020 | 0.0000 |
| 9.68 to 10.01 | 0.0571 | 0.0363 | 0.0205 | 0.0002 | 0.0000 |

#### Heat capacity and entropy

With x = hν/kT, a mode adds k·x²eˣ/(eˣ − 1)² to the heat capacity, k[x/(eˣ − 1) − ln(1 − e⁻ˣ)] to the entropy, and hν/2 + kT ln(1 − e⁻ˣ) to the free energy. These are averaged over the mesh, and given per atom. The mean square frequency is 36.60 THz², which corresponds to a Debye temperature of (h/k)·√(5⟨ν²⟩/3) = 375 K.

| T (K) | Free energy (meV) | Energy (meV) | Entropy (k) | Cv (k) | Cv (J/(g K)) |
| --- | --- | --- | --- | --- | --- |
| 0 | 33.63 | 33.63 | 0.0000 | 0.0000 | 0.0000 |
| 30 | 33.49 | 33.94 | 0.1743 | 0.3799 | 0.0601 |
| 40 | 33.28 | 34.37 | 0.3170 | 0.6237 | 0.0988 |
| 50 | 32.94 | 35.01 | 0.4817 | 0.8582 | 0.1359 |
| 75 | 31.42 | 37.43 | 0.9306 | 1.3732 | 0.2174 |
| 100 | 28.93 | 40.85 | 1.3836 | 1.7766 | 0.2813 |
| 125 | 25.48 | 45.01 | 1.8137 | 2.0726 | 0.3281 |
| 150 | 21.13 | 49.72 | 2.2113 | 2.2844 | 0.3617 |
| 200 | 10.06 | 60.19 | 2.9084 | 2.5467 | 0.4032 |
| 250 | −3.77 | 71.50 | 3.4937 | 2.6909 | 0.4260 |
| 300 | −19.92 | 83.29 | 3.9925 | 2.7765 | 0.4396 |
| 350 | −38.08 | 95.38 | 4.4249 | 2.8309 | 0.4482 |
| 400 | −57.98 | 107.66 | 4.8054 | 2.8674 | 0.4540 |
| 450 | −79.43 | 120.07 | 5.1447 | 2.8930 | 0.4580 |
| 500 | −102.26 | 132.58 | 5.4505 | 2.9115 | 0.4610 |
| 600 | −151.60 | 157.78 | 5.9837 | 2.9361 | 0.4648 |
| 700 | −205.17 | 183.16 | 6.4375 | 2.9511 | 0.4672 |
| 800 | −262.38 | 208.63 | 6.8323 | 2.9610 | 0.4688 |
| 900 | −322.79 | 234.18 | 7.1815 | 2.9677 | 0.4699 |
| 1000 | −386.04 | 259.77 | 7.4944 | 2.9726 | 0.4706 |

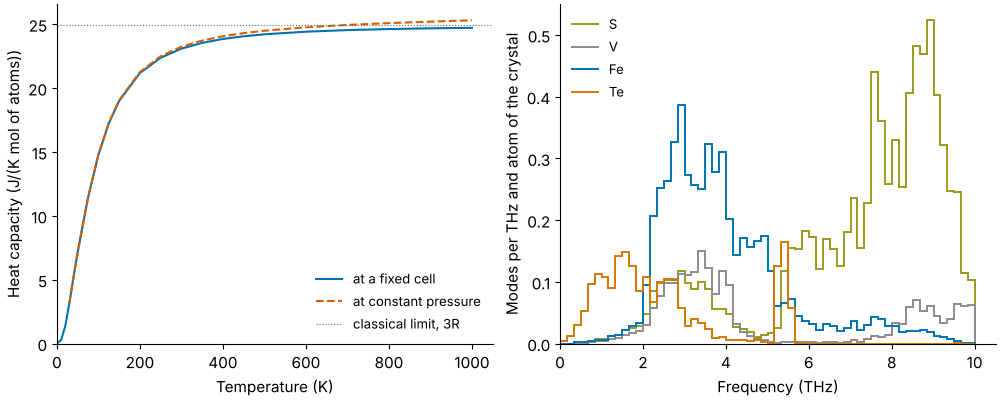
The lattice's heat capacity in S938 (left), and the density of the phonons from which it comes, divided among the elements by their shares of each mode's kinetic energy (right).

#### Stiffness

The cell was strained by ±0.6% in each of the six Voigt directions, with shears as engineering strains, and its atoms were relaxed each time. x, y and z are the Cartesian axes in which the conventional cell's unit vectors are a = (1.000, 0.001, 0.001), b = (0.001, −1.000, 0.002), c = (0.001, 0.033, −0.999). Stresses are in GPa, and positive in tension.

| Strain | xx | yy | zz | yz | xz | xy | Energy (meV/atom) | Largest shift (Å) |
| --- | --- | --- | --- | --- | --- | --- | --- | --- |
| +xx | 0.546 | 0.193 | 0.168 | 0.002 | 0.000 | 0.000 | 0.183 | 0.017 |
| −xx | −0.558 | −0.192 | −0.175 | −0.001 | 0.000 | 0.000 | 0.187 | 0.017 |
| +yy | 0.192 | 0.694 | 0.169 | −0.001 | 0.000 | 0.000 | 0.237 | 0.018 |
| −yy | −0.193 | −0.717 | −0.175 | 0.003 | 0.000 | 0.000 | 0.242 | 0.018 |
| +zz | 0.162 | 0.162 | 0.645 | 0.001 | 0.000 | 0.000 | 0.219 | 0.024 |
| −zz | −0.180 | −0.181 | −0.685 | 0.000 | 0.000 | 0.000 | 0.231 | 0.021 |
| +yz | 0.001 | −0.005 | −0.006 | 0.076 | 0.000 | 0.000 | 0.029 | 0.047 |
| −yz | −0.002 | −0.001 | −0.006 | −0.074 | 0.000 | 0.000 | 0.026 | 0.048 |
| +xz | −0.001 | −0.002 | −0.003 | 0.000 | 0.009 | 0.000 | 0.005 | 0.060 |
| −xz | −0.001 | −0.002 | −0.002 | 0.000 | −0.009 | 0.000 | 0.005 | 0.060 |
| +xy | −0.001 | −0.002 | 0.000 | 0.000 | 0.000 | 0.181 | 0.063 | 0.005 |
| −xy | −0.001 | −0.002 | 0.000 | 0.000 | 0.000 | −0.181 | 0.063 | 0.005 |

Each column of the stiffness is the difference between two such stresses over 0.012. So C₁₁ = (0.546 − (−0.558))/0.012 = 92.0 GPa. Making the matrix symmetric and giving it the relaxed structure's symmetry changes no entry by more than 0.1 GPa.

| C (GPa) | xx | yy | zz | yz | xz | xy |
| --- | --- | --- | --- | --- | --- | --- |
| xx | 92.0 | 32.1 | 28.5 | 0.2 | 0.1 | 0.0 |
| yy | 32.1 | 117.6 | 28.6 | −0.3 | 0.0 | 0.0 |
| zz | 28.5 | 28.6 | 110.8 | 0.1 | −0.1 | 0.0 |
| yz | 0.2 | −0.3 | 0.1 | 12.5 | 0.0 | 0.0 |
| xz | 0.1 | 0.0 | −0.1 | 0.0 | 1.5 | 0.0 |
| xy | 0.0 | 0.0 | 0.0 | 0.0 | 0.0 | 30.1 |

Its least eigenvalue is 1.5 GPa, so it resists every strain. Its inverse is the compliance S, and one over the sum of S's upper left nine entries is the static bulk modulus under even pressure, 54.9 GPa.

#### Grüneisen parameters

The force constants were calculated again in each of the twelve strained cells. A mode with eigenvector e and angular frequency ω then has γᵢ = −⟨e|∂D/∂εᵢ|e⟩/(2ω²) = −∂ln ω/∂εᵢ, where D is the dynamical matrix, and its volume parameter is the mean of γ along x, y and z. The optical modes at Γ are these. Each tensor is given the relaxed structure's symmetry, since a supercell can have less. Modes within 0.005 THz share their mean. No separate long-range electric term is added to the phonons, so the splitting of longitudinal from transverse optical modes is missing at Γ and rough near it.

| Mode | THz | Mostly | γ xx | γ yy | γ zz | γ volume |
| --- | --- | --- | --- | --- | --- | --- |
| 4 | 0.17 | Te 71% | 15.80 | 20.55 | 17.30 | 17.89 |
| 5 | 0.34 | Te 71% | 3.69 | 9.37 | 12.09 | 8.39 |
| 6 | 0.79 | S 43% | 2.36 | 1.33 | 2.68 | 2.12 |
| 7 | 0.83 | S 42% | 1.23 | 3.35 | 3.90 | 2.83 |
| 8 | 1.08 | Te 100% | 3.74 | −10.03 | −0.18 | −2.16 |
| 9 | 1.26 | Te 66% | 3.00 | 1.91 | 7.27 | 4.06 |
| 10 | 1.37 | Te 98% | −1.86 | 1.20 | −1.72 | −0.79 |
| 11 | 1.44 | Te 100% | −0.61 | −0.53 | −0.60 | −0.58 |
| 12 | 1.60 | S 40% | 1.36 | 1.50 | 2.56 | 1.80 |
| 13 | 1.60 | S 40% | 1.36 | 1.50 | 2.56 | 1.80 |
| 14 | 1.76 | S 40% | 1.53 | 1.43 | 3.41 | 2.12 |
| 15 | 1.79 | Te 99% | 1.09 | −1.03 | 3.57 | 1.21 |
| 16 | 1.81 | Te 100% | 0.56 | −4.42 | −0.74 | −1.53 |
| 17 | 2.10 | Fe 80% | −0.52 | −3.56 | −1.20 | −1.76 |
| 18 | 2.18 | Fe 72% | −2.00 | −4.40 | −1.55 | −2.65 |
| 19 | 2.28 | Fe 44% | 0.93 | 2.63 | 2.56 | 2.04 |
| 20 | 2.29 | Fe 45% | 2.43 | 0.96 | 2.44 | 1.95 |
| 21 | 2.40 | Fe 73% | −0.14 | −2.94 | −0.72 | −1.27 |
| 22 | 2.48 | Te 88% | 6.23 | 4.26 | −6.90 | 1.20 |
| 23 | 2.53 | Fe 56% | −0.97 | −2.18 | −1.12 | −1.42 |
| 24 | 2.73 | Fe 72% | −2.76 | −0.06 | −1.48 | −1.44 |
| 25 | 2.81 | Fe 59% | 0.57 | −1.58 | −0.40 | −0.47 |
| 26 | 2.82 | Fe 67% | −0.39 | 1.44 | −0.72 | 0.11 |
| 27 | 2.84 | Fe 47% | 0.39 | 1.79 | 0.67 | 0.95 |
| 28 | 2.91 | Fe 59% | 0.60 | 2.48 | 2.27 | 1.78 |
| 29 | 2.97 | Fe 60% | 2.40 | 0.80 | 2.45 | 1.88 |
| 30 | 3.08 | V 46% | −1.25 | −1.98 | 1.18 | −0.68 |
| 31 | 3.15 | V 40% | 1.00 | −1.35 | −0.11 | −0.15 |
| 32 | 3.30 | Fe 77% | −0.14 | 2.29 | −0.48 | 0.56 |
| 33 | 3.43 | V 41% | 1.46 | −0.87 | 0.61 | 0.40 |
| 34 | 3.46 | Fe 44% | −0.55 | −0.07 | 0.80 | 0.06 |
| 35 | 3.53 | Fe 72% | 0.25 | 1.67 | 1.64 | 1.19 |
| 36 | 3.60 | Fe 79% | 1.97 | 0.58 | 2.11 | 1.55 |
| 37 | 3.62 | Fe 67% | 0.58 | 2.04 | 0.30 | 0.97 |
| 38 | 3.72 | Fe 61% | 1.59 | −0.06 | 1.21 | 0.91 |
| 39 | 3.74 | Fe 50% | 0.73 | 2.09 | 0.66 | 1.16 |
| 40 | 3.78 | Fe 50% | 0.70 | 1.28 | 0.62 | 0.87 |
| 41 | 3.87 | Fe 90% | 0.23 | 2.07 | 1.45 | 1.25 |
| 42 | 3.94 | Fe 53% | 0.74 | 2.57 | 1.15 | 1.49 |
| 43 | 3.95 | Fe 93% | 1.83 | 0.33 | 1.63 | 1.27 |
| 44 | 4.00 | Fe 92% | 1.23 | 1.50 | 1.52 | 1.41 |
| 45 | 4.00 | Fe 65% | 1.23 | 1.50 | 1.52 | 1.41 |
| 46 | 4.10 | Te 96% | 0.16 | 3.72 | −2.28 | 0.53 |
| 47 | 4.27 | Fe 65% | −0.90 | −0.68 | 0.36 | −0.41 |
| 48 | 4.64 | Fe 70% | 1.06 | 1.25 | 0.15 | 0.82 |
| 49 | 5.09 | Fe 66% | −0.19 | −0.26 | 0.70 | 0.08 |
| 50 | 5.18 | S 79% | 0.69 | 3.47 | 3.03 | 2.39 |
| 51 | 5.19 | Te 91% | −0.51 | −0.06 | 1.48 | 0.30 |
| 52 | 5.31 | Te 99% | −1.50 | −0.59 | 0.91 | −0.39 |
| 53 | 5.32 | S 82% | 3.26 | 0.77 | 2.93 | 2.32 |
| 54 | 5.39 | Fe 74% | 0.87 | 1.16 | 0.12 | 0.72 |
| 55 | 5.47 | S 72% | 0.56 | 3.08 | 2.73 | 2.12 |
| 56 | 5.59 | S 71% | 1.57 | 1.67 | 2.88 | 2.04 |
| 57 | 5.60 | S 76% | 2.76 | 0.80 | 2.70 | 2.08 |
| 58 | 5.68 | S 68% | 0.22 | 3.99 | 2.54 | 2.25 |
| 59 | 5.72 | S 93% | 2.93 | 2.80 | 1.80 | 2.51 |
| 60 | 5.74 | Fe 91% | 0.17 | −0.55 | 0.36 | −0.01 |
| 61 | 5.86 | S 68% | 3.10 | 0.70 | 2.38 | 2.06 |
| 62 | 5.96 | Fe 94% | 0.92 | 1.04 | −0.43 | 0.51 |
| 63 | 6.13 | S 82% | 1.81 | 1.55 | 2.82 | 2.06 |
| 64 | 6.23 | S 90% | 2.53 | 2.25 | 1.75 | 2.18 |
| 65 | 6.42 | S 65% | 2.47 | 1.45 | 1.26 | 1.73 |
| 66 | 6.88 | S 86% | 2.16 | 1.59 | 1.72 | 1.82 |
| 67 | 6.99 | S 88% | 1.66 | 1.01 | 2.26 | 1.65 |
| 68 | 7.08 | S 76% | 0.72 | 2.00 | 1.65 | 1.46 |
| 69 | 7.17 | S 76% | 1.92 | 0.71 | 1.69 | 1.44 |
| 70 | 7.30 | S 74% | 1.36 | 0.98 | 0.94 | 1.09 |
| 71 | 7.44 | S 91% | 0.81 | 1.46 | 1.77 | 1.35 |
| 72 | 7.45 | S 91% | 0.79 | 1.49 | 1.80 | 1.36 |
| 73 | 7.48 | S 92% | 1.39 | 0.62 | 1.62 | 1.21 |
| 74 | 7.49 | S 92% | 1.39 | 0.62 | 1.62 | 1.21 |
| 75 | 7.55 | S 88% | 1.29 | 1.06 | 1.46 | 1.27 |
| 76 | 7.59 | S 90% | 1.44 | 1.19 | 1.28 | 1.30 |
| 77 | 7.67 | S 88% | 1.44 | 1.05 | 1.33 | 1.28 |
| 78 | 7.68 | S 85% | 1.71 | 1.05 | 1.30 | 1.35 |
| 79 | 7.76 | S 84% | 1.92 | 0.71 | 1.61 | 1.41 |
| 80 | 8.01 | S 84% | 1.36 | 1.08 | 1.56 | 1.34 |
| 81 | 8.24 | S 82% | 1.06 | 0.92 | 0.73 | 0.90 |
| 82 | 8.59 | S 70% | 0.66 | 0.66 | 0.73 | 0.68 |
| 83 | 8.59 | S 70% | 0.66 | 0.66 | 0.73 | 0.68 |
| 84 | 8.75 | S 89% | 0.17 | 1.70 | 0.34 | 0.74 |
| 85 | 8.78 | S 87% | 0.16 | 1.03 | 0.11 | 0.43 |
| 86 | 8.81 | S 88% | 0.59 | 0.85 | 0.61 | 0.68 |
| 87 | 8.88 | S 76% | 0.29 | 0.54 | 0.21 | 0.35 |
| 88 | 8.90 | S 65% | 0.04 | 0.43 | 0.06 | 0.18 |
| 89 | 9.00 | S 80% | 0.30 | 1.29 | 0.71 | 0.77 |
| 90 | 9.11 | S 88% | 0.41 | 1.39 | 0.81 | 0.87 |
| 91 | 9.14 | S 57% | 0.26 | 0.52 | 0.71 | 0.50 |
| 92 | 9.14 | S 57% | 0.26 | 0.52 | 0.71 | 0.50 |
| 93 | 9.15 | S 90% | 0.40 | 1.30 | 0.80 | 0.83 |
| 94 | 9.27 | S 95% | 0.76 | 1.00 | 1.06 | 0.94 |
| 95 | 9.30 | S 98% | 0.76 | 0.88 | 1.03 | 0.89 |
| 96 | 9.44 | S 63% | 1.51 | 0.21 | 0.20 | 0.64 |
| 97 | 9.48 | S 86% | 0.97 | 1.23 | 0.61 | 0.94 |
| 98 | 9.53 | S 75% | 1.16 | 0.60 | 0.56 | 0.77 |
| 99 | 9.57 | S 90% | 0.83 | 1.13 | 0.84 | 0.94 |
| 100 | 9.61 | S 96% | 0.62 | 1.45 | 0.86 | 0.98 |
| 101 | 9.71 | S 57% | 1.55 | 1.41 | 0.81 | 1.26 |
| 102 | 9.80 | S 58% | 1.64 | 1.55 | 0.66 | 1.28 |

Over the whole mesh, with the branches numbered by frequency at each wave vector:

| Branch | Range (THz) | Mean γ | Its standard deviation | Heat capacity at 300 K (k) | Mostly |
| --- | --- | --- | --- | --- | --- |
| 1 | 1.62i to 1.78 | −1.75 | 24.75 | 0.779 | Te 99% |
| 2 | 0.34 to 1.79 | −0.71 | 3.72 | 0.998 | Te 94% |
| 3 | 0.38 to 1.98 | 0.66 | 2.53 | 0.997 | Te 92% |
| 4 | 0.43 to 2.16 | 0.22 | 2.52 | 0.996 | Te 89% |
| 5 | 0.59 to 2.17 | 0.18 | 1.50 | 0.995 | Te 78% |
| 6 | 0.86 to 2.41 | 0.29 | 1.62 | 0.994 | Te 72% |
| 7 | 0.89 to 2.47 | −0.04 | 1.22 | 0.992 | Te 37% |
| 8 | 1.06 to 2.50 | −0.28 | 0.99 | 0.991 | Fe 43% |
| 9 | 1.20 to 2.56 | −0.07 | 1.35 | 0.991 | Fe 39% |
| 10 | 1.39 to 2.58 | −0.41 | 1.14 | 0.990 | Fe 39% |
| 11 | 1.43 to 2.62 | −0.18 | 1.47 | 0.990 | Fe 37% |
| 12 | 1.53 to 2.65 | −0.31 | 1.15 | 0.989 | Fe 41% |
| 13 | 1.63 to 2.67 | 0.06 | 1.20 | 0.988 | Fe 40% |
| 14 | 1.71 to 2.72 | 0.03 | 1.06 | 0.988 | Fe 41% |
| 15 | 1.82 to 2.76 | −0.16 | 0.93 | 0.987 | Fe 38% |
| 16 | 1.95 to 2.81 | −0.21 | 1.07 | 0.986 | Fe 43% |
| 17 | 2.13 to 2.84 | −0.48 | 1.00 | 0.986 | Fe 52% |
| 18 | 2.18 to 2.89 | −0.49 | 0.94 | 0.985 | Fe 55% |
| 19 | 2.25 to 2.90 | −0.15 | 0.83 | 0.985 | Fe 52% |
| 20 | 2.30 to 2.93 | −0.01 | 0.80 | 0.984 | Fe 54% |
| 21 | 2.42 to 2.96 | −0.23 | 0.65 | 0.984 | Fe 54% |
| 22 | 2.49 to 3.00 | −0.19 | 0.55 | 0.983 | Fe 58% |
| 23 | 2.53 to 3.08 | 0.04 | 0.64 | 0.983 | Fe 55% |
| 24 | 2.69 to 3.12 | −0.10 | 0.56 | 0.982 | Fe 58% |
| 25 | 2.73 to 3.16 | 0.06 | 0.47 | 0.982 | Fe 55% |
| 26 | 2.80 to 3.22 | 0.25 | 0.46 | 0.981 | Fe 55% |
| 27 | 2.84 to 3.26 | 0.46 | 0.50 | 0.980 | Fe 52% |
| 28 | 2.91 to 3.30 | 0.52 | 0.50 | 0.980 | Fe 51% |
| 29 | 2.97 to 3.37 | 0.58 | 0.58 | 0.979 | Fe 54% |
| 30 | 3.02 to 3.43 | 0.68 | 0.60 | 0.978 | Fe 51% |
| 31 | 3.09 to 3.50 | 0.67 | 0.51 | 0.977 | Fe 50% |
| 32 | 3.13 to 3.56 | 0.69 | 0.37 | 0.976 | Fe 45% |
| 33 | 3.21 to 3.62 | 0.72 | 0.33 | 0.976 | Fe 44% |
| 34 | 3.26 to 3.68 | 0.80 | 0.34 | 0.975 | Fe 44% |
| 35 | 3.31 to 3.73 | 0.93 | 0.33 | 0.974 | Fe 52% |
| 36 | 3.34 to 3.82 | 1.05 | 0.29 | 0.974 | Fe 56% |
| 37 | 3.50 to 3.88 | 1.05 | 0.29 | 0.973 | Fe 62% |
| 38 | 3.56 to 3.99 | 0.97 | 0.36 | 0.971 | Fe 65% |
| 39 | 3.60 to 4.01 | 0.94 | 0.31 | 0.970 | Fe 62% |
| 40 | 3.63 to 4.14 | 0.94 | 0.40 | 0.970 | Fe 63% |
| 41 | 3.70 to 4.18 | 0.88 | 0.34 | 0.968 | Fe 67% |
| 42 | 3.76 to 4.26 | 0.86 | 0.43 | 0.967 | Fe 64% |
| 43 | 3.83 to 4.27 | 0.86 | 0.47 | 0.967 | Fe 61% |
| 44 | 3.91 to 4.31 | 0.95 | 0.49 | 0.965 | Fe 60% |
| 45 | 3.98 to 4.42 | 0.69 | 0.38 | 0.964 | Fe 65% |
| 46 | 4.02 to 4.48 | 0.76 | 0.36 | 0.962 | Fe 70% |
| 47 | 4.28 to 4.57 | 0.14 | 0.25 | 0.959 | Fe 78% |
| 48 | 4.32 to 4.77 | 0.53 | 0.35 | 0.957 | Fe 79% |
| 49 | 4.56 to 5.08 | 0.23 | 0.20 | 0.951 | Fe 86% |
| 50 | 4.62 to 5.20 | 0.49 | 0.33 | 0.950 | Fe 82% |
| 51 | 4.65 to 5.41 | 0.31 | 0.33 | 0.947 | Fe 70% |
| 52 | 4.70 to 5.48 | 0.44 | 0.48 | 0.946 | Fe 64% |
| 53 | 5.22 to 5.53 | 0.44 | 0.69 | 0.941 | Te 74% |
| 54 | 5.26 to 5.65 | 1.00 | 1.02 | 0.939 | Te 37% |
| 55 | 5.39 to 5.66 | 1.09 | 1.10 | 0.938 | S 42% |
| 56 | 5.48 to 5.92 | 2.25 | 0.17 | 0.935 | S 81% |
| 57 | 5.62 to 6.02 | 2.08 | 0.40 | 0.932 | S 78% |
| 58 | 5.66 to 6.24 | 2.10 | 0.30 | 0.928 | S 81% |
| 59 | 5.72 to 6.57 | 2.02 | 0.21 | 0.925 | S 83% |
| 60 | 5.74 to 6.71 | 1.99 | 0.20 | 0.921 | S 81% |
| 61 | 5.88 to 6.83 | 1.94 | 0.14 | 0.917 | S 83% |
| 62 | 5.93 to 6.97 | 1.86 | 0.22 | 0.914 | S 83% |
| 63 | 6.13 to 7.04 | 1.77 | 0.14 | 0.909 | S 85% |
| 64 | 6.22 to 7.13 | 1.70 | 0.15 | 0.906 | S 85% |
| 65 | 6.39 to 7.25 | 1.62 | 0.11 | 0.903 | S 84% |
| 66 | 6.79 to 7.27 | 1.64 | 0.12 | 0.899 | S 87% |
| 67 | 6.99 to 7.48 | 1.46 | 0.12 | 0.894 | S 85% |
| 68 | 7.08 to 7.55 | 1.46 | 0.09 | 0.892 | S 85% |
| 69 | 7.18 to 7.65 | 1.38 | 0.06 | 0.889 | S 86% |
| 70 | 7.32 to 7.82 | 1.33 | 0.09 | 0.886 | S 87% |
| 71 | 7.46 to 7.99 | 1.34 | 0.08 | 0.884 | S 89% |
| 72 | 7.46 to 8.08 | 1.32 | 0.07 | 0.882 | S 89% |
| 73 | 7.50 to 8.12 | 1.27 | 0.10 | 0.880 | S 87% |
| 74 | 7.51 to 8.17 | 1.21 | 0.15 | 0.878 | S 86% |
| 75 | 7.55 to 8.22 | 1.09 | 0.22 | 0.876 | S 85% |
| 76 | 7.59 to 8.26 | 1.08 | 0.21 | 0.874 | S 85% |
| 77 | 7.66 to 8.30 | 1.03 | 0.23 | 0.872 | S 85% |
| 78 | 7.69 to 8.39 | 1.04 | 0.25 | 0.870 | S 85% |
| 79 | 7.78 to 8.54 | 0.87 | 0.27 | 0.866 | S 84% |
| 80 | 7.98 to 8.54 | 0.86 | 0.24 | 0.865 | S 83% |
| 81 | 8.17 to 8.72 | 0.87 | 0.16 | 0.862 | S 84% |
| 82 | 8.29 to 8.72 | 0.76 | 0.16 | 0.859 | S 82% |
| 83 | 8.36 to 8.88 | 0.78 | 0.15 | 0.858 | S 83% |
| 84 | 8.39 to 8.90 | 0.78 | 0.13 | 0.856 | S 84% |
| 85 | 8.43 to 8.95 | 0.77 | 0.18 | 0.855 | S 85% |
| 86 | 8.46 to 8.98 | 0.79 | 0.11 | 0.853 | S 88% |
| 87 | 8.54 to 9.02 | 0.78 | 0.17 | 0.852 | S 85% |
| 88 | 8.57 to 9.06 | 0.75 | 0.19 | 0.851 | S 85% |
| 89 | 8.62 to 9.10 | 0.80 | 0.07 | 0.849 | S 88% |
| 90 | 8.67 to 9.13 | 0.77 | 0.07 | 0.848 | S 87% |
| 91 | 8.70 to 9.22 | 0.80 | 0.08 | 0.846 | S 86% |
| 92 | 8.84 to 9.23 | 0.82 | 0.08 | 0.844 | S 86% |
| 93 | 8.86 to 9.38 | 0.84 | 0.10 | 0.842 | S 83% |
| 94 | 8.91 to 9.40 | 0.88 | 0.06 | 0.840 | S 87% |
| 95 | 8.94 to 9.54 | 0.94 | 0.11 | 0.838 | S 90% |
| 96 | 8.97 to 9.55 | 1.06 | 0.09 | 0.836 | S 88% |
| 97 | 9.00 to 9.56 | 1.03 | 0.08 | 0.835 | S 88% |
| 98 | 9.04 to 9.58 | 0.96 | 0.07 | 0.833 | S 88% |
| 99 | 9.42 to 9.75 | 0.80 | 0.22 | 0.826 | S 77% |
| 100 | 9.44 to 9.76 | 0.79 | 0.22 | 0.825 | S 77% |
| 101 | 9.57 to 10.00 | 0.80 | 0.12 | 0.818 | S 66% |
| 102 | 9.58 to 10.01 | 0.80 | 0.13 | 0.816 | S 65% |

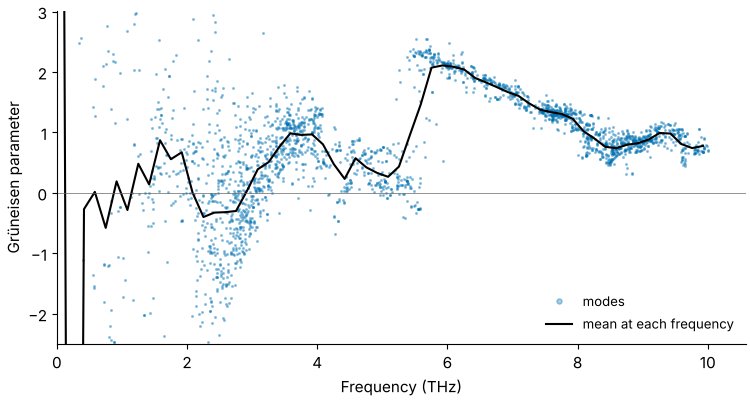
The volume Grüneisen parameters of 2,500 modes of S938 picked at random from the mesh, of which 25 lie outside the plot. A positive one softens as the crystal swells. Modes with a negative one hold 17.1% of the heat capacity at 300 K.

#### Expansion to first order

Warming at a fixed cell builds up a thermal pressure, positive in compression, whose slope with temperature is Σ c·γᵢ/V over the modes, where c is a mode's heat capacity. Letting the cell yield turns that into α = S·Σ c·γ/V. At 300 K, Cv = 2.7765 k per atom and V = 17.960 Å³ per atom, so Cv/V = 2.1344 MPa/K.

| Direction | γ, weighted by heat capacity | Thermal pressure's slope (MPa/K) | α (10⁻⁶/K) |
| --- | --- | --- | --- |
| xx | 0.398 | 0.850 | 1.05 |
| yy | 0.947 | 2.021 | 14.42 |
| zz | 0.737 | 1.572 | 10.19 |
| yz | 0.000 | 0.000 | 0.26 |
| xz | 0.000 | −0.001 | −0.02 |
| xy | 0.000 | −0.001 | −0.02 |

The first three add up to a volume coefficient of 25.7×10⁻⁶/K, and the shears are engineering strains. The tensor's principal values are 1.0, 10.2, 14.4×10⁻⁶/K. Zero-point motion alone swells the static cell by 0.49% in volume. The heat capacity at constant pressure adds T·V·α·C·α, which is 0.0180 k per atom at 300 K.

| T (K) | γ = αBV/Cv | α along a (10⁻⁶/K) | along b | along c | α volume | Volume over the static one (%) | Cp (J/(K mol of atoms)) |
| --- | --- | --- | --- | --- | --- | --- | --- |
| 30 | −0.165 | −6.72 | 4.37 | 1.46 | −0.88 | 0.490 | 3.160 |
| 40 | 0.023 | −6.98 | 5.39 | 1.79 | 0.20 | 0.489 | 5.189 |
| 50 | 0.154 | −6.84 | 6.35 | 2.34 | 1.85 | 0.490 | 7.139 |
| 75 | 0.371 | −5.54 | 8.51 | 4.15 | 7.13 | 0.501 | 11.426 |
| 100 | 0.489 | −3.91 | 10.23 | 5.85 | 12.17 | 0.526 | 14.790 |
| 125 | 0.554 | −2.54 | 11.48 | 7.14 | 16.08 | 0.561 | 17.265 |
| 150 | 0.592 | −1.50 | 12.37 | 8.06 | 18.94 | 0.605 | 19.041 |
| 200 | 0.632 | −0.16 | 13.47 | 9.20 | 22.51 | 0.710 | 21.256 |
| 250 | 0.650 | 0.60 | 14.07 | 9.82 | 24.49 | 0.828 | 22.489 |
| 300 | 0.660 | 1.05 | 14.42 | 10.19 | 25.66 | 0.953 | 23.235 |
| 350 | 0.666 | 1.34 | 14.65 | 10.42 | 26.41 | 1.084 | 23.720 |
| 400 | 0.670 | 1.53 | 14.80 | 10.58 | 26.91 | 1.217 | 24.056 |
| 450 | 0.673 | 1.67 | 14.90 | 10.68 | 27.26 | 1.353 | 24.301 |
| 500 | 0.675 | 1.77 | 14.98 | 10.76 | 27.52 | 1.490 | 24.487 |
| 600 | 0.678 | 1.90 | 15.08 | 10.87 | 27.85 | 1.767 | 24.753 |
| 700 | 0.679 | 1.98 | 15.14 | 10.93 | 28.06 | 2.046 | 24.940 |
| 800 | 0.680 | 2.03 | 15.18 | 10.97 | 28.20 | 2.328 | 25.083 |
| 900 | 0.681 | 2.07 | 15.21 | 11.00 | 28.29 | 2.610 | 25.200 |
| 1000 | 0.681 | 2.10 | 15.23 | 11.02 | 28.36 | 2.893 | 25.301 |

Under 30 K the mesh is too coarse for the few modes that count.

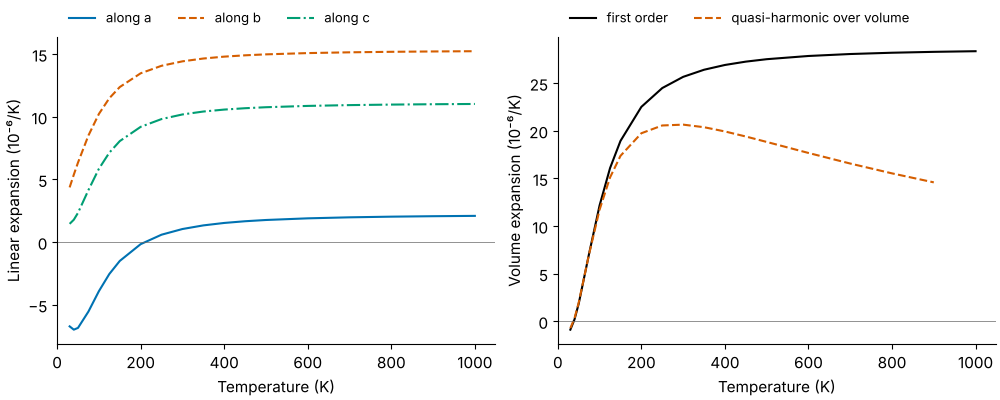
The coefficients of thermal expansion of S938, along the conventional cell's axes to first order (left) and of its volume (right). The quasi-harmonic curve ends where its least free energy leaves the volumes in the fit, or at 1,000 K.

#### The quasi-harmonic approximation over volume

At each of these volumes the cell's shape and the atoms were relaxed in the static potential, and the phonons were calculated again. Energies are in meV per atom, the static one being measured from the static minimum.

| Change (%) | Volume (Å³/atom) | Static energy | Static pressure (GPa) | Lowest mode (THz) | Mean (THz) | Phonons' free energy at 0 K | 300 K | 600 K | 900 K | In the fit |
| --- | --- | --- | --- | --- | --- | --- | --- | --- | --- | --- |
| −3.5 | 17.331 | 3.99 | 2.074 | 1.57i | 5.585 | 34.65 | −17.82 | −147.71 | −317.05 | no |
| −2.0 | 17.601 | 1.27 | 1.154 | 1.63i | 5.525 | 34.29 | −18.35 | −148.62 | −318.36 | yes |
| −1.0 | 17.780 | 0.31 | 0.563 | 1.67i | 5.469 | 33.94 | −19.21 | −150.23 | −320.73 | yes |
| 0.0 | 17.960 | 0.00 | 0.000 | 1.62i | 5.418 | 33.63 | −19.92 | −151.60 | −322.79 | yes |
| 1.0 | 18.139 | 0.30 | −0.533 | 1.62i | 5.370 | 33.33 | −20.52 | −152.71 | −324.43 | yes |
| 2.0 | 18.319 | 1.18 | −1.033 | 1.56i | 5.329 | 33.07 | −20.97 | −153.58 | −325.76 | yes |
| 3.5 | 18.588 | 3.50 | −1.710 | 1.48i | 5.266 | 32.67 | −21.81 | −155.18 | −328.16 | no |
| 5.0 | 18.858 | 6.87 | −2.280 | 1.48i | 5.204 | 32.30 | −22.78 | −157.00 | −330.83 | no |
| 7.0 | 19.217 | 12.60 | −2.777 | 1.42i | 5.146 | 31.93 | −23.85 | −159.06 | −333.90 | no |
| 9.5 | 19.666 | 20.88 | −3.118 | 1.46i | 5.108 | 31.69 | −24.28 | −159.84 | −335.04 | no |

Modes that are imaginary or under 0.1 THz are left out of the sums, and take their entropy with them. So the fit uses the longest run of volumes round the static one in which a real lowest mode keeps a third of its frequency, the share that is left out changes by under 0.05%, the cell relaxed, and the results lie on smooth curves.

The static energy is fitted by a third-order Birch–Murnaghan curve, which gives the calculated pressures within 0.01 GPa, and the phonons' free energy by a parabola, which misses it at 300 K by at most 0.006 meV per atom. Their sum F is least at the equilibrium volume. There B = V·∂²F/∂V², α = (∂s/∂V)/B with s the entropy, and Cp = Cv + T·V·B·α².

| T (K) | Volume (Å³/atom) | B (GPa) | α volume (10⁻⁶/K) | The same to first order | Cp (J/(K mol of atoms)) |
| --- | --- | --- | --- | --- | --- |
| 0 | 18.0468 | 55.8 | 0.0 | 0.0 | 0.000 |
| 50 | 18.0468 | 56.9 | 2.0 | 1.9 | 7.163 |
| 75 | 18.0488 | 57.7 | 7.1 | 7.1 | 11.467 |
| 100 | 18.0531 | 58.5 | 11.7 | 12.2 | 14.834 |
| 125 | 18.0592 | 59.3 | 15.1 | 16.1 | 17.305 |
| 150 | 18.0665 | 60.1 | 17.4 | 18.9 | 19.073 |
| 200 | 18.0834 | 61.6 | 19.7 | 22.5 | 21.269 |
| 250 | 18.1017 | 63.2 | 20.6 | 24.5 | 22.481 |
| 300 | 18.1204 | 64.7 | 20.6 | 25.7 | 23.206 |
| 350 | 18.1391 | 66.2 | 20.4 | 26.4 | 23.669 |
| 400 | 18.1574 | 67.7 | 19.9 | 26.9 | 23.983 |
| 450 | 18.1752 | 69.2 | 19.4 | 27.3 | 24.204 |
| 500 | 18.1926 | 70.7 | 18.8 | 27.5 | 24.366 |
| 600 | 18.2258 | 73.7 | 17.7 | 27.9 | 24.583 |
| 700 | 18.2571 | 76.6 | 16.6 | 28.1 | 24.718 |
| 800 | 18.2864 | 79.6 | 15.5 | 28.2 | 24.807 |
| 900 | 18.3138 | 82.5 | 14.6 | 28.3 | 24.868 |

By 1000 K the least free energy has left the volumes in the fit, and no value is given.

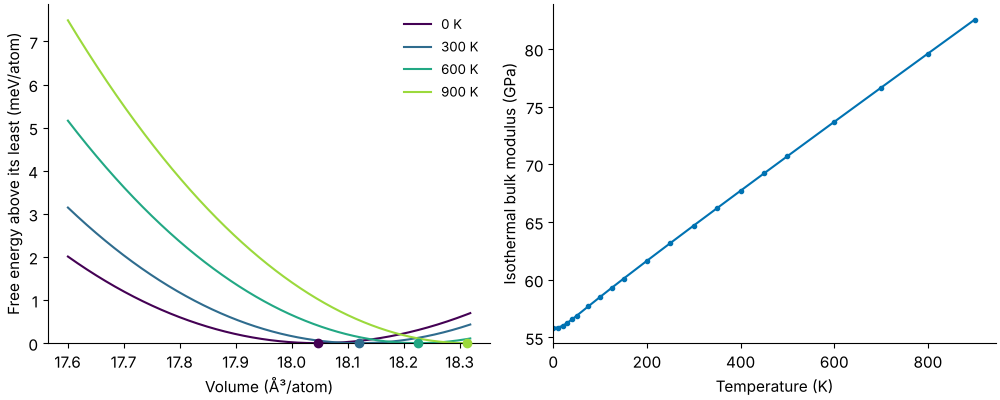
The fitted quasi-harmonic free energy of S938 against volume, each curve measured from its own lowest value, with a dot on each minimum that lies inside the range (left). The bulk modulus is the curvature at the minimum (right).

#### Error bars

The first-order calculation was repeated with a supercell of 1088 atoms, a mesh of 14×8×2 and strains of ±1.0%. Its lowest mode is 1.63i THz. At 300 K the two runs give the following.

| Run | α along a (10⁻⁶/K) | along b | along c | α volume | γ = αBV/Cv | Static B (GPa) | Cp (J/(K mol of atoms)) | Entropy (J/(K mol of atoms)) |
| --- | --- | --- | --- | --- | --- | --- | --- | --- |
| Main | 1.05 | 14.42 | 10.19 | 25.66 | 0.66 | 54.92 | 23.23 | 33.20 |
| Repeated | 4.82 | 14.89 | 9.08 | 28.70 | 0.74 | 54.95 | 23.26 | 33.24 |

The fit over volume was repeated without an outer volume.

| Fit | B (GPa) | α volume (10⁻⁶/K) |
| --- | --- | --- |
| All volumes | 64.70 | 20.65 |
| Without the smallest | 64.45 | 20.71 |
| Without the largest | 64.78 | 20.39 |

| Value | Source | Arithmetic | Change |
| --- | --- | --- | --- |
| Volume expansion, first order (10⁻⁶/K) | supercell, mesh and strain | 28.70 − 25.66 | 3.04 |
| Volume expansion, first order (10⁻⁶/K) | the two theories | 20.65 − 25.66 | −5.01 |
| Volume expansion, quasi-harmonic over volume (10⁻⁶/K) | the two theories | 25.66 − 20.65 | 5.01 |
| Volume expansion, quasi-harmonic over volume (10⁻⁶/K) | the fit's range | 20.39 − 20.65 | −0.26 |
| Grüneisen parameter, αBV/Cv | supercell, mesh and strain | 0.74 − 0.66 | 0.08 |
| Grüneisen parameter, αBV/Cv | the two theories | −5.01 × 0.0257, which is BV/Cv in 10⁶ K | −0.13 |
| Cp (J/(K mol of atoms)) | supercell, mesh and strain | 23.26 − 23.23 | 0.03 |
| Cp (J/(K mol of atoms)) | the expansion's bar | 2 × 5.86/25.66 × 0.15, which is Cp − Cv | 0.07 |
| Vibrational entropy (J/(K mol of atoms)) | supercell, mesh and strain | 33.24 − 33.20 | 0.04 |
| Static bulk modulus (GPa) | supercell, mesh and strain | 54.95 − 54.92 | 0.03 |
| Bulk modulus, quasi-harmonic over volume (GPa) | the fit's range | 64.45 − 64.70 | −0.25 |

A value's bar is the root of the sum of the squares of its changes, and at least one in the last place that is printed.

### The polymorph's values

| At 300 K | Value | Error bar | The bar covers |
| --- | --- | --- | --- |
| Volume expansion, first order (10⁻⁶/K) | 25.7 | ±5.9 | supercell, mesh and strain; the two theories |
| Volume expansion, quasi-harmonic over volume (10⁻⁶/K) | 20.6 | ±5.0 | the two theories; the fit's range |
| Grüneisen parameter, αBV/Cv | 0.66 | ±0.15 | supercell, mesh and strain; the two theories |
| Cp (J/(K mol of atoms)) | 23.23 | ±0.08 | supercell, mesh and strain; the expansion's bar |
| Vibrational entropy (J/(K mol of atoms)) | 33.20 | ±0.04 | supercell, mesh and strain |
| Static bulk modulus (GPa) | 54.9 | ±0.1 | supercell, mesh and strain |
| Bulk modulus, quasi-harmonic over volume (GPa) | 64.7 | ±0.2 | the fit's range |
| Cp (J/(g K)) | 0.442 | ±0.001 | supercell, mesh and strain; the expansion's bar |
| Debye temperature of the hot limit, from the mean square frequency (K) | 375 | not calculated | nothing |

The linear expansion of S938 at 300 K, to first order and in 10⁻⁶/K, is:

| Run | Along a | Along b | Along c | Least principal value | Middle | Greatest |
| --- | --- | --- | --- | --- | --- | --- |
| Main | 1.0 | 14.4 | 10.2 | 1.0 | 10.2 | 14.4 |
| Repeated with other settings | 4.8 | 14.9 | 9.1 | 4.8 | 8.8 | 15.1 |

As a test, six supercells were drawn from the harmonic phonons' own distribution of displacements, with zero-point motion. This is the rms force that the harmonic constants miss in them, as a share of the whole, at the first of 100, 300 and 600 K where it passes 40%. The test's supercell is smaller than the phonons', and has harmonic constants of its own. A large share need not shift an element's mean frequency much.

| T (K) | All atoms of S938 | S | V | Fe | Te |
| --- | --- | --- | --- | --- | --- |
| 300 | 33% | 30% | 34% | 38% | 42% |
| 600 | 48% | 42% | 50% | 50% | 68% |

No bar covers anharmonicity beyond the quasi-harmonic level or the functional's error. With the force constants interpolated between the supercell's own wave vectors, S938 has imaginary modes down to 1.80i THz, which are left out of any sum that meets them. At q = (1/4, 1/4, 0) in the conventional cell's reciprocal axes, interpolation gives 1.61i THz, and a supercell that holds that wave vector gives 2.12i THz. So the structure may distort when cold, and values that hang on the lowest modes are unsure. The potential has no spins, so magnetic order, its heat capacity and its coupling to the lattice are left out. In S938 48% of the rms force at 600 K isn't harmonic, so its values at that temperature and above are rough. For Te in S938 42% of the rms force isn't harmonic at 300 K, so that element's motion is rough from there. No separate long-range electric term is added to the phonons, so the splitting of longitudinal from transverse optical modes is missing at Γ and rough near it. Values above room temperature assume that the phase survives. The electrons' heat capacity is left out.

The quasi-harmonic bulk modulus rises on warming here, which is suspect. The scan over volume keeps the shape of least static energy at each volume, and not that of least free energy. In another structure, where that was tested by freeing all six strains, it had left the expansion above 300 K too low. So the quasi-harmonic values are rough, most of all when hot.

## Inelastic neutron scattering of polymorph S938

The phonons here are calculated in the learned interatomic potential that was used for the structure search.

A neutron that creates a phonon loses that phonon's energy, so the scattering at each momentum transfer Q maps the spectrum. For one mode of angular frequency ω and eigenvector e, the strength is |Σ b·exp(−Q·U·Q/2)·(Q·e)/√m|²·(n + 1)·ħ/(2ω). Σ runs over the primitive cell's N atoms, b is the natural element's coherent scattering length in pymatgen's table, U the atom's mean square displacement, m its mass and n the mode's occupation. The dynamical matrix is taken at Q with the atoms' positions in its phases, so e already holds the phase factor through which the atoms interfere. S(Q, E) is the sum of the strengths in an energy bin, averaged over the directions of Q, and divided by N and by the bin's width. Modes under 0.1 THz are left out.

### Polymorph S938

The phonons are the learned potential's, from a supercell of 2108 atoms. In each of 40 shells of Q, 0.25 1/Å thick, 100 vectors were drawn at random. The table gives S(Q, E) in thousandths of fm² per meV and atom, averaged over ranges of Q in 1/Å. Empty rows are skipped. Below the optical modes the scattering comes from few of the vectors, and is the least sure. Warming fills the low modes, but its thermal factor also weakens every one-phonon line, so the warm spectrum can lie under the cold one at high energies.

| Energy (meV) | 20 K, Q 0 to 2 | 20 K, Q 2 to 4 | 20 K, Q 4 to 6 | 20 K, Q 6 to 8 | 20 K, Q 8 to 10 | 300 K, Q 2 to 10 |
| --- | --- | --- | --- | --- | --- | --- |
| 0.0 to 1.1 | 2.8 | 13.7 | 52.5 | 78.9 | 93.4 | 205.9 |
| 1.1 to 2.2 | 0.6 | 14.6 | 46.0 | 106.5 | 74.5 | 222.4 |
| 2.2 to 3.2 | 1.7 | 15.2 | 43.5 | 82.9 | 102.3 | 170.4 |
| 3.2 to 4.3 | 2.1 | 23.0 | 56.8 | 109.9 | 121.5 | 180.5 |
| 4.3 to 5.4 | 1.6 | 16.5 | 32.7 | 57.1 | 80.5 | 102.2 |
| 5.4 to 6.5 | 1.6 | 19.2 | 52.7 | 88.2 | 123.6 | 141.4 |
| 6.5 to 7.5 | 1.4 | 17.4 | 52.0 | 86.6 | 112.0 | 135.9 |
| 7.5 to 8.6 | 2.0 | 21.9 | 54.2 | 89.4 | 143.2 | 150.7 |
| 8.6 to 9.7 | 5.1 | 57.4 | 149.0 | 242.8 | 381.0 | 407.8 |
| 9.7 to 10.8 | 7.6 | 75.1 | 188.3 | 311.6 | 462.9 | 472.0 |
| 10.8 to 11.8 | 8.2 | 78.0 | 186.9 | 344.2 | 501.7 | 467.4 |
| 11.8 to 12.9 | 7.8 | 79.3 | 183.4 | 349.5 | 499.1 | 444.2 |
| 12.9 to 14.0 | 5.2 | 50.9 | 137.8 | 242.0 | 352.5 | 292.3 |
| 14.0 to 15.1 | 4.8 | 58.1 | 144.1 | 262.7 | 387.2 | 299.5 |
| 15.1 to 16.1 | 4.5 | 46.4 | 123.7 | 220.0 | 329.4 | 240.1 |
| 16.1 to 17.2 | 4.2 | 37.7 | 100.2 | 197.4 | 267.9 | 192.6 |
| 17.2 to 18.3 | 3.3 | 20.3 | 52.9 | 95.5 | 156.1 | 98.2 |
| 18.3 to 19.4 | 3.8 | 24.0 | 54.9 | 92.2 | 163.1 | 97.8 |
| 19.4 to 20.5 | 3.7 | 21.2 | 53.5 | 94.7 | 148.4 | 89.9 |
| 20.5 to 21.5 | 2.9 | 14.9 | 40.5 | 63.6 | 118.6 | 65.0 |
| 21.5 to 22.6 | 2.0 | 9.7 | 23.9 | 53.0 | 85.7 | 40.4 |
| 22.6 to 23.7 | 1.7 | 11.3 | 27.5 | 51.1 | 86.7 | 45.2 |
| 23.7 to 24.8 | 1.1 | 6.9 | 18.2 | 33.5 | 49.0 | 28.9 |
| 24.8 to 25.8 | 1.1 | 4.8 | 13.1 | 26.9 | 41.8 | 22.6 |
| 25.8 to 26.9 | 1.2 | 4.5 | 12.3 | 25.1 | 34.4 | 19.6 |
| 26.9 to 28.0 | 1.0 | 3.3 | 10.1 | 19.3 | 28.9 | 15.4 |
| 28.0 to 29.1 | 1.2 | 3.3 | 13.3 | 24.8 | 37.1 | 19.4 |
| 29.1 to 30.1 | 1.2 | 4.2 | 13.7 | 27.5 | 41.9 | 21.2 |
| 30.1 to 31.2 | 1.1 | 4.0 | 13.2 | 26.2 | 39.3 | 19.8 |
| 31.2 to 32.3 | 2.0 | 6.7 | 22.0 | 41.2 | 59.6 | 31.1 |
| 32.3 to 33.4 | 1.5 | 4.7 | 14.5 | 26.3 | 44.8 | 21.0 |
| 33.4 to 34.4 | 1.1 | 4.6 | 11.5 | 23.3 | 34.2 | 17.1 |
| 34.4 to 35.5 | 1.3 | 5.3 | 14.7 | 28.8 | 45.9 | 21.7 |
| 35.5 to 36.6 | 1.6 | 5.8 | 14.7 | 29.7 | 46.2 | 21.9 |
| 36.6 to 37.7 | 1.6 | 5.6 | 15.4 | 28.9 | 46.3 | 21.8 |
| 37.7 to 38.8 | 0.9 | 3.3 | 9.4 | 18.2 | 26.8 | 13.3 |
| 38.8 to 39.8 | 0.7 | 2.5 | 7.6 | 14.3 | 20.9 | 10.2 |
| 39.8 to 40.9 | 0.2 | 1.3 | 3.3 | 5.9 | 10.2 | 4.5 |
| 40.9 to 42.0 | 0.1 | 0.4 | 1.0 | 1.9 | 2.9 | 1.3 |

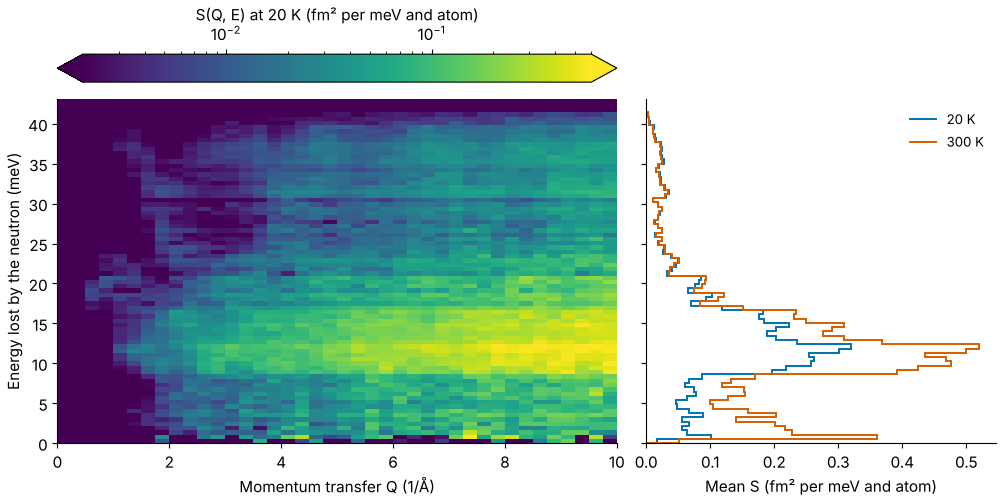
The coherent one-phonon scattering by a powder of S938 at 20 K (left, on a logarithmic scale), and its mean over Q from 2 to 10 1/Å at two temperatures (right). The speckle comes from sampling 100 vectors in each shell of Q.

These are the peaks of the mean spectrum at 20 K. A peak is a bin, 0.54 meV wide, that stands over three combined standard errors above the dip between it and any higher one. The search starts after the first bin that lies wholly above 0.1 THz, and at most the ten highest are listed.

| Energy (meV) | THz | S (fm² per meV and atom) | Standard error of S over ten batches of directions |
| --- | --- | --- | --- |
| 3.5 | 0.85 | 0.0890 | ±0.0047 |
| 12.1 | 2.93 | 0.3204 | ±0.0086 |
| 14.8 | 3.58 | 0.2231 | ±0.0051 |
| 18.6 | 4.49 | 0.1021 | ±0.0023 |
| 20.7 | 5.01 | 0.0859 | ±0.0024 |
| 22.9 | 5.53 | 0.0500 | ±0.0023 |
| 25.6 | 6.18 | 0.0245 | ±0.0010 |
| 29.3 | 7.09 | 0.0251 | ±0.0010 |
| 31.5 | 7.61 | 0.0354 | ±0.0012 |
| 35.3 | 8.52 | 0.0271 | ±0.0005 |

### Limits

As a test, six supercells were drawn from the harmonic phonons' own distribution of displacements, with zero-point motion. This is the rms force that the harmonic constants miss in them, as a share of the whole, at the first of 100, 300 and 600 K where it passes 40%. The test's supercell is smaller than the phonons', and has harmonic constants of its own. A large share need not shift an element's mean frequency much.

| T (K) | All atoms of S938 | S | V | Fe | Te |
| --- | --- | --- | --- | --- | --- |
| 300 | 33% | 30% | 34% | 38% | 42% |
| 600 | 48% | 42% | 50% | 50% | 68% |

The bars cover the sampling alone. Incoherent scattering, absorption, scattering by several phonons and the modes' widths are left out, as is which Q and E an instrument can reach. With the force constants interpolated between the supercell's own wave vectors, S938 has imaginary modes down to 1.80i THz, which are left out of any sum that meets them. At q = (1/4, 1/4, 0) in the conventional cell's reciprocal axes, interpolation gives 1.61i THz, and a supercell that holds that wave vector gives 2.12i THz. So the structure may distort when cold, and values that hang on the lowest modes are unsure. In S938 48% of the rms force at 600 K isn't harmonic, so its values at that temperature and above are rough. For Te in S938 42% of the rms force isn't harmonic at 300 K, so that element's motion is rough from there. No separate long-range electric term is added to the phonons, so the splitting of longitudinal from transverse optical modes is missing at Γ and rough near it. The potential has no spins, and magnetic scattering is left out.

## Powder patterns and thermal motion of polymorph S938

DFT here is VASP in r²SCAN+rVV10.

The phonons here are calculated in the learned interatomic potential that was used for the structure search.

A powder pattern is how a laboratory would recognise the phase. The lines' places follow from the cell by Bragg's law, λ = 2d sin θ, and their strengths from the structure factor F = Σ f·exp(−2π² g·U·g)·exp(2πi g·r), summed over the atoms. Here g is the reciprocal vector of length 1/d, r an atom's place, U its tensor of mean square displacements, and f its scattering strength. For X-rays f starts at the atomic number and falls with sin θ/λ, and for neutrons it's a fixed length, which doesn't grow with the atomic number. Both come from standard tables for neutral, natural atoms. The wavelength is set to λ = 1.5406 Å (copper Kα₁) throughout.

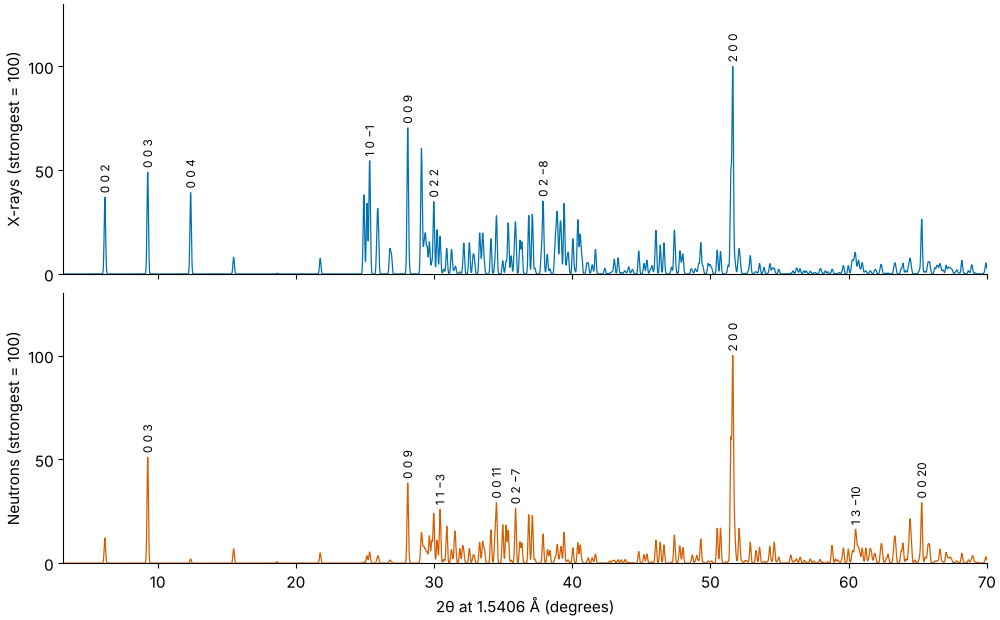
The calculated powder pattern of S938, for X-rays (top) and neutrons (bottom). Lines are given a full width of 0.12°, and some strong peaks are labelled, in the conventional cell of S938, by the reflection that adds the most at their top.

### Polymorph S938

DFT's static cell, in P1, has a = 3.535, b = 6.114 and c = 28.478 Å, with α = 92.2°, β = 90.4° and γ = 90.2°. The thermal strain comes from the learned potential's phonons in twelve strained cells. To first order it is the elastic compliance times Σ E·γ/V, where E is a mode's energy with its zero-point part, γ its Grüneisen tensor and V the volume. At 300 K that gives 0.10%, 0.49% and 0.36% along a, b and c. The cell then has a = 3.538, b = 6.144 and c = 28.581 Å, with α = 92.2°, β = 90.4° and γ = 90.2°, which is 1.0% larger in volume. The fractional coordinates are left as DFT's.

#### Thermal motion

An atom of mass m has U = Σ E·e·e*/(m·ω²), averaged over the mesh's wave vectors and summed over the branches, where E is a mode's energy with its zero-point part and e the atom's part of its eigenvector. These come from the learned potential's harmonic phonons, on a mesh of 20×10×2. A finite mesh misses a little of the longest waves' motion. At 300 K the distinct sites have the following, in Å², with B = 8π²U for the mean.

| Element and Wyckoff letter | x | y | z | Least U | Middle | Greatest | Mean U | B |
| --- | --- | --- | --- | --- | --- | --- | --- | --- |
| S a | 0.5621 | 0.5479 | 0.1556 | 0.0099 | 0.0100 | 0.0102 | 0.0100 | 0.79 |
| S a | 0.0779 | 0.4928 | 0.8467 | 0.0096 | 0.0098 | 0.0108 | 0.0101 | 0.79 |
| S a | 0.0694 | 0.3976 | 0.2511 | 0.0074 | 0.0074 | 0.0078 | 0.0075 | 0.60 |
| S a | 0.5750 | 0.3090 | 0.7488 | 0.0074 | 0.0074 | 0.0076 | 0.0074 | 0.59 |
| S a | 0.5693 | 0.5749 | 0.3486 | 0.0082 | 0.0084 | 0.0091 | 0.0086 | 0.68 |
| S a | 0.0697 | 0.4469 | 0.6500 | 0.0082 | 0.0084 | 0.0089 | 0.0085 | 0.67 |
| S a | 0.5618 | 0.2616 | 0.4500 | 0.0071 | 0.0072 | 0.0086 | 0.0076 | 0.60 |
| S a | 0.0746 | 0.1083 | 0.5487 | 0.0081 | 0.0083 | 0.0090 | 0.0085 | 0.67 |
| S a | 0.0634 | 0.0475 | 0.1539 | 0.0097 | 0.0098 | 0.0108 | 0.0101 | 0.80 |
| S a | 0.5836 | 0.9920 | 0.8439 | 0.0099 | 0.0100 | 0.0102 | 0.0100 | 0.79 |
| S a | 0.5665 | 0.8989 | 0.2511 | 0.0074 | 0.0074 | 0.0076 | 0.0075 | 0.59 |
| S a | 0.0749 | 0.8055 | 0.7492 | 0.0073 | 0.0074 | 0.0078 | 0.0075 | 0.59 |
| S a | 0.0737 | 0.0716 | 0.3496 | 0.0082 | 0.0084 | 0.0091 | 0.0085 | 0.67 |
| S a | 0.5657 | 0.9536 | 0.6506 | 0.0082 | 0.0083 | 0.0089 | 0.0085 | 0.67 |
| S a | 0.0799 | 0.7576 | 0.4505 | 0.0071 | 0.0072 | 0.0086 | 0.0076 | 0.60 |
| S a | 0.5660 | 0.6123 | 0.5496 | 0.0081 | 0.0083 | 0.0089 | 0.0085 | 0.67 |
| V a | 0.5672 | 0.2180 | 0.1980 | 0.0100 | 0.0122 | 0.0136 | 0.0119 | 0.94 |
| V a | 0.0828 | 0.1595 | 0.8022 | 0.0098 | 0.0128 | 0.0133 | 0.0120 | 0.95 |
| V a | 0.0643 | 0.7264 | 0.1978 | 0.0099 | 0.0128 | 0.0133 | 0.0120 | 0.95 |
| V a | 0.5755 | 0.6431 | 0.8021 | 0.0100 | 0.0121 | 0.0136 | 0.0119 | 0.94 |
| Fe a | 0.5722 | 0.2381 | 0.2974 | 0.0116 | 0.0121 | 0.0121 | 0.0119 | 0.94 |
| Fe a | 0.0684 | 0.1353 | 0.7037 | 0.0113 | 0.0121 | 0.0127 | 0.0120 | 0.95 |
| Fe a | 0.5905 | 0.9177 | 0.4008 | 0.0111 | 0.0120 | 0.0122 | 0.0117 | 0.93 |
| Fe a | 0.5707 | 0.2776 | 0.5967 | 0.0114 | 0.0117 | 0.0119 | 0.0117 | 0.92 |
| Fe a | 0.0584 | 0.4288 | 0.4977 | 0.0108 | 0.0117 | 0.0122 | 0.0116 | 0.91 |
| Fe a | 0.0666 | 0.7439 | 0.2963 | 0.0114 | 0.0122 | 0.0128 | 0.0122 | 0.96 |
| Fe a | 0.5729 | 0.6321 | 0.7016 | 0.0114 | 0.0120 | 0.0120 | 0.0118 | 0.93 |
| Fe a | 0.0482 | 0.4250 | 0.3997 | 0.0111 | 0.0119 | 0.0124 | 0.0118 | 0.93 |
| Fe a | 0.0671 | 0.7823 | 0.6011 | 0.0114 | 0.0117 | 0.0121 | 0.0117 | 0.93 |
| Fe a | 0.5813 | 0.9311 | 0.4950 | 0.0108 | 0.0118 | 0.0120 | 0.0115 | 0.91 |
| Te a | 0.5826 | 0.3011 | 0.0491 | 0.0134 | 0.0193 | 0.0715 | 0.0347 | 2.74 |
| Te a | 0.5797 | 0.2791 | 0.9514 | 0.0131 | 0.0190 | 0.0810 | 0.0377 | 2.98 |
| Te a | 0.5787 | 0.7835 | 0.9515 | 0.0134 | 0.0193 | 0.0714 | 0.0347 | 2.74 |
| Te a | 0.5830 | 0.7969 | 0.0492 | 0.0130 | 0.0190 | 0.0817 | 0.0379 | 2.99 |

| T (K) | Mean U of S | Mean U of V | Mean U of Fe | Mean U of Te |
| --- | --- | --- | --- | --- |
| 0 | 0.0026 | 0.0026 | 0.0026 | 0.0025 |
| 100 | 0.0038 | 0.0046 | 0.0045 | 0.0124 |
| 200 | 0.0060 | 0.0082 | 0.0081 | 0.0243 |
| 300 | 0.0085 | 0.0120 | 0.0118 | 0.0362 |
| 400 | 0.0111 | 0.0158 | 0.0156 | 0.0483 |
| 600 | 0.0164 | 0.0235 | 0.0232 | 0.0723 |
| 900 | 0.0245 | 0.0352 | 0.0348 | 0.1085 |

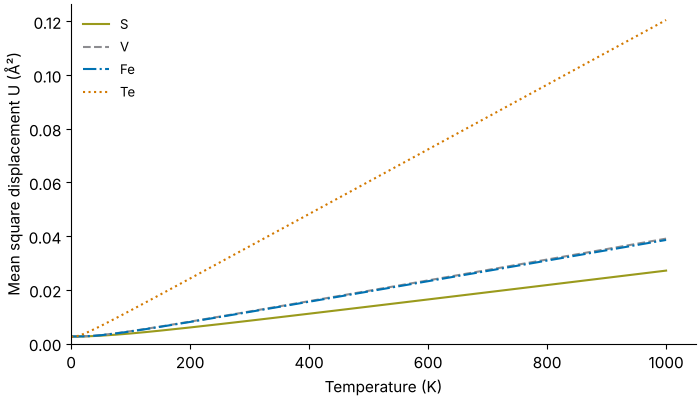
The harmonic mean square displacement along one direction in S938, averaged over directions and over each element's atoms. What remains at 0 K is zero-point motion.

#### The strongest X-ray line, worked through

For 0 0 9, d = 3.1733 Å, so 2θ = 28.10° and sin θ/λ = 0.1576 per Å. Each element's sum is over its atoms in the calculated cell of 34, and holds their phases and thermal factors.

| Element | f (electrons) | Sum, real part | Imaginary part |
| --- | --- | --- | --- |
| S | 12.34 | 2.833 | −0.106 |
| V | 18.40 | 0.750 | 0.001 |
| Fe | 21.54 | −6.771 | 0.484 |
| Te | 44.34 | −3.620 | −0.066 |

Adding f times each sum gives |F| = 257.7 electrons. The line's strength is |F|² times the number of equivalent reflections, 2, times the Lorentz and polarisation factor (1 + cos²2θ)/(sin²θ·cos θ) = 31.1. Neutrons have the same form without the factor 1 + cos²2θ.

#### Lines

From 2θ = 3.1° to 70°, 327 distinct reflections reach 1% of the strongest for X-rays or for neutrons. These are the 150 strongest. Reflections that overlap are listed apart.

| h k l | d (Å) | 2θ (°) | Equivalents | X-ray F (electrons) | X-ray strength (strongest = 100) | Neutron F (fm) | Neutron strength (strongest = 100) |
| --- | --- | --- | --- | --- | --- | --- | --- |
| 0 0 2 | 14.2799 | 6.18 | 2 | 40.5 | 54.2 | 9.8 | 23.7 |
| 0 0 3 | 9.5199 | 9.28 | 2 | 70.2 | 72.1 | 30.1 | 100.0 |
| 0 0 4 | 7.1399 | 12.39 | 2 | 84.0 | 57.6 | 8.0 | 4.0 |
| 0 0 5 | 5.7119 | 15.50 | 2 | 47.6 | 11.7 | 18.4 | 13.5 |
| 0 0 7 | 4.0800 | 21.77 | 2 | 65.3 | 11.0 | 21.7 | 9.6 |
| 0 0 8 | 3.5700 | 24.92 | 2 | 170.0 | 56.0 | 8.7 | 1.2 |
| 1 0 0 | 3.5383 | 25.15 | 2 | 161.8 | 49.8 | 21.2 | 7.0 |
| 1 0 −1 | 3.5142 | 25.32 | 2 | 155.9 | 45.6 | 20.5 | 6.4 |
| 1 0 1 | 3.5087 | 25.36 | 2 | 147.9 | 40.9 | 17.9 | 4.9 |
| 1 0 −2 | 3.4395 | 25.88 | 2 | 128.4 | 29.5 | 15.5 | 3.5 |
| 1 0 2 | 3.4293 | 25.96 | 2 | 135.0 | 32.5 | 19.6 | 5.6 |
| 1 0 −3 | 3.3235 | 26.80 | 2 | 100.4 | 16.8 | 14.2 | 2.8 |
| 1 0 3 | 3.3098 | 26.92 | 2 | 89.6 | 13.2 | 9.7 | 1.3 |
| 0 0 9 | 3.1733 | 28.10 | 2 | 257.7 | 100.0 | 77.3 | 75.1 |
| 0 2 0 | 3.0696 | 29.07 | 2 | 194.6 | 53.0 | 36.3 | 15.6 |
| 0 2 −1 | 3.0645 | 29.12 | 2 | 179.7 | 45.1 | 29.5 | 10.2 |
| −1 1 1 | 3.0474 | 29.28 | 2 | 106.4 | 15.6 | 27.8 | 9.0 |
| 0 2 1 | 3.0396 | 29.36 | 2 | 87.9 | 10.6 | 15.6 | 2.8 |
| 1 1 1 | 3.0364 | 29.39 | 2 | 107.3 | 15.8 | 28.4 | 9.3 |
| 0 2 −2 | 3.0249 | 29.51 | 2 | 114.6 | 17.8 | 29.0 | 9.6 |
| 1 −1 2 | 3.0093 | 29.66 | 2 | 92.7 | 11.5 | 33.7 | 12.9 |
| 1 1 −2 | 3.0089 | 29.67 | 2 | 91.1 | 11.1 | 33.6 | 12.8 |
| −1 1 2 | 2.9925 | 29.83 | 2 | 76.5 | 7.7 | 42.6 | 20.3 |
| 1 1 2 | 2.9787 | 29.97 | 2 | 75.2 | 7.4 | 42.9 | 20.5 |
| 0 2 2 | 2.9777 | 29.99 | 2 | 182.8 | 43.8 | 48.9 | 26.6 |
| 0 2 −3 | 2.9547 | 30.22 | 2 | 155.8 | 31.3 | 44.4 | 21.6 |
| 1 1 −3 | 2.9358 | 30.42 | 2 | 106.4 | 14.4 | 49.3 | 26.3 |
| 1 −1 3 | 2.9330 | 30.45 | 2 | 103.1 | 13.5 | 49.7 | 26.7 |
| 0 2 3 | 2.8893 | 30.92 | 2 | 114.6 | 16.1 | 56.2 | 33.1 |
| 0 2 −4 | 2.8601 | 31.25 | 2 | 96.0 | 11.0 | 28.9 | 8.6 |
| 0 0 10 | 2.8560 | 31.29 | 2 | 81.5 | 7.9 | 23.3 | 5.6 |
| 1 1 −4 | 2.8394 | 31.48 | 2 | 38.9 | 1.8 | 42.2 | 18.0 |
| 1 −1 4 | 2.8340 | 31.54 | 2 | 46.7 | 2.6 | 42.3 | 18.1 |
| −1 1 4 | 2.8060 | 31.87 | 2 | 36.1 | 1.5 | 37.1 | 13.7 |
| 1 1 4 | 2.7892 | 32.06 | 2 | 37.2 | 1.6 | 38.0 | 14.2 |
| 0 2 4 | 2.7816 | 32.15 | 2 | 138.3 | 21.6 | 30.5 | 9.1 |
| 0 2 −5 | 2.7482 | 32.56 | 2 | 141.8 | 22.1 | 38.1 | 13.8 |
| 1 1 −5 | 2.7266 | 32.82 | 2 | 101.5 | 11.1 | 25.4 | 6.1 |
| 1 −1 5 | 2.7193 | 32.91 | 2 | 96.9 | 10.1 | 25.1 | 5.9 |
| −1 1 5 | 2.6885 | 33.30 | 2 | 161.8 | 27.4 | 46.2 | 19.5 |
| 1 0 −7 | 2.6815 | 33.39 | 2 | 80.3 | 6.7 | 11.3 | 1.2 |
| 1 1 5 | 2.6713 | 33.52 | 2 | 161.5 | 26.9 | 46.9 | 19.9 |
| 0 2 5 | 2.6617 | 33.64 | 2 | 58.9 | 3.5 | 37.8 | 12.8 |
| 0 2 −6 | 2.6260 | 34.12 | 2 | 158.2 | 24.8 | 60.0 | 31.4 |
| 1 1 −6 | 2.6044 | 34.41 | 2 | 87.6 | 7.5 | 52.8 | 23.9 |
| 0 0 11 | 2.5963 | 34.52 | 2 | 182.7 | 32.3 | 60.3 | 31.1 |
| 1 −1 6 | 2.5958 | 34.52 | 2 | 92.9 | 8.3 | 52.7 | 23.7 |
| −1 1 6 | 2.5637 | 34.97 | 2 | 100.0 | 9.4 | 66.0 | 36.4 |
| 1 1 6 | 2.5467 | 35.21 | 2 | 98.9 | 9.0 | 65.8 | 35.7 |
| 0 2 6 | 2.5358 | 35.37 | 2 | 198.4 | 36.1 | 61.4 | 30.8 |
| 1 0 −8 | 2.5211 | 35.58 | 2 | 119.1 | 12.8 | 18.3 | 2.7 |
| 1 0 8 | 2.5051 | 35.82 | 2 | 127.6 | 14.5 | 22.2 | 3.9 |
| 0 2 −7 | 2.4994 | 35.90 | 2 | 191.8 | 32.6 | 79.8 | 50.6 |
| 1 1 −7 | 2.4783 | 36.22 | 2 | 164.1 | 23.4 | 50.2 | 19.7 |
| 1 −1 7 | 2.4691 | 36.36 | 2 | 160.6 | 22.3 | 48.8 | 18.5 |
| −1 1 7 | 2.4369 | 36.86 | 2 | 222.1 | 41.3 | 77.6 | 45.7 |
| 1 1 7 | 2.4205 | 37.11 | 2 | 226.0 | 42.1 | 77.5 | 45.0 |
| 0 0 12 | 2.3800 | 37.77 | 2 | 138.5 | 15.2 | 9.9 | 0.7 |
| 0 2 −8 | 2.3729 | 37.89 | 2 | 230.7 | 41.9 | 60.0 | 26.0 |
| 1 0 −9 | 2.3699 | 37.94 | 2 | 130.1 | 13.3 | 18.4 | 2.4 |
| 1 0 9 | 2.3550 | 38.19 | 2 | 121.5 | 11.4 | 14.4 | 1.5 |
| 1 1 −8 | 2.3529 | 38.22 | 2 | 61.6 | 2.9 | 40.4 | 11.6 |
| 1 −1 8 | 2.3433 | 38.38 | 2 | 67.3 | 3.5 | 41.1 | 11.9 |
| 1 −2 0 | 2.3220 | 38.75 | 2 | 142.2 | 15.2 | 23.1 | 3.7 |
| 1 −2 1 | 2.3190 | 38.80 | 2 | 125.6 | 11.8 | 15.9 | 1.7 |
| 1 2 0 | 2.3153 | 38.86 | 2 | 123.1 | 11.3 | 15.8 | 1.7 |
| 1 2 −1 | 2.3139 | 38.89 | 2 | 137.8 | 14.1 | 22.2 | 3.4 |
| −1 1 8 | 2.3119 | 38.93 | 2 | 149.4 | 16.6 | 43.2 | 12.8 |
| −1 2 1 | 2.3097 | 38.96 | 2 | 121.8 | 11.0 | 15.2 | 1.6 |
| 1 2 1 | 2.3017 | 39.11 | 2 | 131.5 | 12.7 | 21.0 | 3.0 |
| 1 −2 2 | 2.3009 | 39.12 | 2 | 129.0 | 12.2 | 20.3 | 2.8 |
| 1 2 −2 | 2.2975 | 39.18 | 2 | 121.3 | 10.8 | 15.8 | 1.7 |
| 1 1 8 | 2.2963 | 39.20 | 2 | 146.1 | 15.6 | 43.1 | 12.6 |
| 0 2 8 | 2.2846 | 39.41 | 2 | 236.9 | 40.5 | 63.2 | 26.8 |
| −1 2 2 | 2.2829 | 39.44 | 2 | 122.0 | 10.7 | 20.6 | 2.8 |
| 1 2 2 | 2.2737 | 39.61 | 2 | 104.2 | 7.8 | 13.5 | 1.2 |
| 1 −2 3 | 2.2688 | 39.69 | 2 | 102.0 | 7.4 | 15.5 | 1.6 |
| 1 2 −3 | 2.2670 | 39.73 | 2 | 103.2 | 7.6 | 15.0 | 1.5 |
| 0 2 −9 | 2.2498 | 40.04 | 2 | 188.4 | 24.7 | 46.8 | 14.3 |
| 1 1 −9 | 2.2310 | 40.40 | 2 | 189.3 | 24.5 | 50.6 | 16.4 |
| 1 0 −10 | 2.2293 | 40.43 | 2 | 137.9 | 13.0 | 21.4 | 2.9 |
| 1 −1 9 | 2.2214 | 40.58 | 2 | 190.8 | 24.6 | 50.9 | 16.5 |
| 1 0 10 | 2.2155 | 40.69 | 2 | 136.1 | 12.5 | 19.6 | 2.4 |
| 0 0 13 | 2.1969 | 41.05 | 2 | 102.6 | 6.9 | 9.4 | 0.6 |
| 0 2 9 | 2.1652 | 41.68 | 2 | 164.7 | 17.3 | 37.6 | 8.6 |
| 1 0 −11 | 2.0996 | 43.05 | 2 | 132.9 | 10.5 | 21.9 | 2.8 |
| 1 0 11 | 2.0869 | 43.32 | 2 | 139.8 | 11.4 | 23.8 | 3.2 |
| 0 2 −11 | 2.0209 | 44.81 | 2 | 172.9 | 16.2 | 45.3 | 11.0 |
| 1 1 −11 | 2.0047 | 45.19 | 2 | 117.9 | 7.4 | 39.1 | 8.1 |
| 1 −1 11 | 1.9958 | 45.41 | 2 | 115.8 | 7.1 | 38.9 | 7.9 |
| −1 1 11 | 1.9691 | 46.06 | 2 | 204.0 | 21.2 | 62.4 | 19.8 |
| 1 1 11 | 1.9566 | 46.37 | 2 | 201.3 | 20.3 | 62.3 | 19.6 |
| 0 2 11 | 1.9459 | 46.64 | 2 | 210.6 | 22.0 | 58.8 | 17.2 |
| 0 2 −12 | 1.9168 | 47.39 | 2 | 246.5 | 29.0 | 73.0 | 25.9 |
| 1 1 −12 | 1.9019 | 47.79 | 2 | 161.5 | 12.2 | 54.8 | 14.4 |
| 1 −1 12 | 1.8934 | 48.01 | 2 | 163.3 | 12.4 | 54.9 | 14.3 |
| −1 1 12 | 1.8685 | 48.69 | 2 | 58.5 | 1.5 | 40.6 | 7.6 |
| 1 1 12 | 1.8570 | 49.01 | 2 | 54.4 | 1.3 | 39.4 | 7.1 |
| −1 2 9 | 1.8521 | 49.15 | 2 | 126.9 | 7.1 | 20.7 | 2.0 |
| 0 2 12 | 1.8469 | 49.30 | 2 | 224.6 | 22.0 | 70.8 | 22.8 |
| 1 2 −10 | 1.8284 | 49.83 | 2 | 129.6 | 7.2 | 21.4 | 2.0 |
| 1 1 −13 | 1.8061 | 50.49 | 2 | 201.3 | 16.7 | 86.7 | 32.8 |
| 1 −1 13 | 1.7981 | 50.73 | 2 | 197.0 | 15.9 | 87.0 | 32.8 |
| −1 1 13 | 1.7750 | 51.44 | 2 | 141.3 | 7.9 | 53.3 | 12.0 |
| 1 −3 0 | 1.7737 | 51.48 | 2 | 295.7 | 34.6 | 114.4 | 55.4 |
| 1 −3 1 | 1.7736 | 51.48 | 2 | 267.1 | 28.2 | 106.1 | 47.6 |
| 1 2 10 | 1.7701 | 51.59 | 2 | 132.3 | 6.9 | 22.9 | 2.2 |
| 1 3 −1 | 1.7698 | 51.60 | 2 | 275.8 | 29.9 | 107.8 | 48.9 |
| 1 3 0 | 1.7692 | 51.62 | 2 | 287.9 | 32.6 | 113.4 | 54.2 |
| 2 0 0 | 1.7691 | 51.62 | 2 | 443.9 | 77.4 | 142.7 | 85.8 |
| 2 0 −1 | 1.7664 | 51.71 | 2 | 43.2 | 0.7 | 54.4 | 12.4 |
| 2 0 1 | 1.7651 | 51.75 | 2 | 28.8 | 0.3 | 52.0 | 11.3 |
| 1 1 13 | 1.7645 | 51.77 | 2 | 141.1 | 7.8 | 54.2 | 12.3 |
| 0 2 13 | 1.7549 | 52.07 | 2 | 182.3 | 12.8 | 84.4 | 29.6 |
| 1 −2 11 | 1.7525 | 52.15 | 2 | 131.7 | 6.7 | 23.4 | 2.3 |
| 0 2 −14 | 1.7298 | 52.89 | 2 | 180.4 | 12.1 | 69.3 | 19.4 |
| 1 1 −14 | 1.7173 | 53.30 | 2 | 56.7 | 1.2 | 54.3 | 11.8 |
| 1 −1 14 | 1.7098 | 53.56 | 2 | 57.8 | 1.2 | 54.6 | 11.8 |
| −1 1 14 | 1.6884 | 54.29 | 2 | 90.7 | 2.9 | 58.3 | 13.2 |
| 1 1 14 | 1.6787 | 54.63 | 2 | 86.7 | 2.6 | 57.6 | 12.7 |
| 2 0 −9 | 1.5494 | 59.62 | 2 | 143.2 | 5.8 | 65.1 | 14.2 |
| 2 0 9 | 1.5411 | 59.98 | 2 | 145.4 | 5.9 | 63.3 | 13.3 |
| 0 4 1 | 1.5294 | 60.48 | 2 | 176.3 | 8.5 | 53.4 | 9.3 |
| 1 3 −10 | 1.5291 | 60.50 | 2 | 81.1 | 1.8 | 51.0 | 8.5 |
| −1 3 9 | 1.5288 | 60.51 | 2 | 76.6 | 1.6 | 48.6 | 7.7 |
| 1 −3 10 | 1.5275 | 60.57 | 2 | 79.6 | 1.7 | 49.5 | 8.0 |
| 1 3 9 | 1.5220 | 60.81 | 2 | 75.2 | 1.5 | 47.5 | 7.3 |
| −2 2 3 | 1.5119 | 61.26 | 2 | 75.2 | 1.5 | 52.0 | 8.7 |
| 2 2 3 | 1.5057 | 61.54 | 2 | 57.2 | 0.9 | 49.9 | 8.0 |
| 0 0 19 | 1.5031 | 61.66 | 2 | 21.5 | 0.1 | 49.9 | 7.9 |
| 0 2 −17 | 1.4981 | 61.89 | 2 | 84.1 | 1.8 | 48.6 | 7.5 |
| 0 4 5 | 1.4682 | 63.29 | 2 | 87.3 | 1.9 | 47.5 | 6.9 |
| 2 2 −6 | 1.4679 | 63.30 | 2 | 107.9 | 2.9 | 55.1 | 9.3 |
| 2 −2 6 | 1.4665 | 63.37 | 2 | 108.3 | 2.9 | 56.4 | 9.7 |
| 2 0 −11 | 1.4663 | 63.38 | 2 | 96.7 | 2.3 | 47.1 | 6.8 |
| 2 0 11 | 1.4577 | 63.80 | 2 | 94.4 | 2.2 | 49.2 | 7.3 |
| 0 4 −7 | 1.4550 | 63.93 | 2 | 123.3 | 3.7 | 56.7 | 9.7 |
| −2 2 6 | 1.4549 | 63.94 | 2 | 125.2 | 3.8 | 54.2 | 8.9 |
| 2 2 6 | 1.4470 | 64.33 | 2 | 134.4 | 4.3 | 55.7 | 9.3 |
| 2 2 −7 | 1.4450 | 64.43 | 2 | 130.5 | 4.1 | 74.4 | 16.5 |
| 0 4 6 | 1.4446 | 64.45 | 2 | 145.2 | 5.0 | 75.3 | 16.9 |
| 2 −2 7 | 1.4430 | 64.53 | 2 | 128.5 | 3.9 | 73.1 | 15.9 |
| 0 0 20 | 1.4280 | 65.29 | 2 | 406.5 | 38.4 | 138.3 | 56.1 |
| 2 2 −8 | 1.4197 | 65.72 | 2 | 148.6 | 5.1 | 55.2 | 8.9 |
| 0 4 7 | 1.4187 | 65.77 | 2 | 127.7 | 3.7 | 55.0 | 8.8 |
| 2 −2 8 | 1.4170 | 65.86 | 2 | 167.7 | 6.4 | 57.5 | 9.6 |
| −2 2 8 | 1.4030 | 66.60 | 2 | 148.5 | 4.9 | 54.4 | 8.4 |
| 2 2 8 | 1.3946 | 67.06 | 2 | 149.0 | 4.9 | 54.6 | 8.4 |
| 0 4 −10 | 1.3741 | 68.19 | 2 | 181.8 | 7.0 | 46.3 | 5.9 |
| 0 4 −11 | 1.3440 | 69.94 | 2 | 188.0 | 7.1 | 44.2 | 5.2 |

### Limits

As a test, six supercells were drawn from the harmonic phonons' own distribution of displacements, with zero-point motion. This is the rms force that the harmonic constants miss in them, as a share of the whole, at the first of 100, 300 and 600 K where it passes 40%. The test's supercell is smaller than the phonons', and has harmonic constants of its own. A large share need not shift an element's mean frequency much.

| T (K) | All atoms of S938 | S | V | Fe | Te |
| --- | --- | --- | --- | --- | --- |
| 300 | 33% | 30% | 34% | 38% | 42% |
| 600 | 48% | 42% | 50% | 50% | 68% |

Texture, absorption, anomalous scattering and diffuse scattering are left out. The neutron pattern is the nuclei's alone, with no magnetic lines. With the force constants interpolated between the supercell's own wave vectors, S938 has imaginary modes down to 1.80i THz, which are left out of any sum that meets them. At q = (1/4, 1/4, 0) in the conventional cell's reciprocal axes, interpolation gives 1.61i THz, and a supercell that holds that wave vector gives 2.12i THz. So the structure may distort when cold, and values that hang on the lowest modes are unsure. In S938 48% of the rms force at 600 K isn't harmonic, so its values at that temperature and above are rough. For Te in S938 42% of the rms force isn't harmonic at 300 K, so that element's motion is rough from there. No separate long-range electric term is added to the phonons, so the splitting of longitudinal from transverse optical modes is missing at Γ and rough near it. Fluorescence from Fe would raise the background at this wavelength (copper Kα₁).

DFT did not finish relaxing S938, so its peaks' angles, and their shifts in the learned potential's cell, are for a cell that isn't at DFT's minimum.

## Local structure and the atoms' vibrations of polymorph S938

The phonons here are calculated in the learned interatomic potential that was used for the structure search.

Total scattering and X-ray absorption fine structure see distances between atoms, blurred by vibration. Neighbours tend to move together, so the blur is less than their separate motions would give. For two atoms joined by the unit vector d, the mean square relative displacement is σ² = d·U₁·d + d·U₂·d − 2⟨(d·u₁)(d·u₂)⟩, where U is an atom's own mean square displacement and the last term is summed over all the phonons with their phases.

### Polymorph S938

The phonons are the learned potential's, from a supercell of 2108 atoms and a mesh of 20×10×2 wave vectors. Distances are those of its static structure, with no thermal expansion.

#### Near contacts

Each row is a set of contacts that symmetry makes equal, in the first shell of its two elements. Two elements are listed if their shortest distance is within 1.25 times the larger of their nearest-neighbour distances. A shell ends at the widest gap in their distances that begins within 1.35 times the shortest. σ² is in Å². The last column is the share of the two atoms' separate motion at 300 K that their moving together removes.

| Pair | Length (Å) | In the primitive cell | σ² at 20 K | σ² at 100 K | σ² at 200 K | σ² at 300 K | σ² at 450 K | σ² at 600 K | Correlation |
| --- | --- | --- | --- | --- | --- | --- | --- | --- | --- |
| V–S | 2.373 | 1 | 0.0030 | 0.0033 | 0.0043 | 0.0056 | 0.0079 | 0.0103 | 75% |
| V–S | 2.373 | 1 | 0.0030 | 0.0033 | 0.0043 | 0.0056 | 0.0079 | 0.0103 | 75% |
| V–S | 2.377 | 2 | 0.0030 | 0.0032 | 0.0042 | 0.0055 | 0.0077 | 0.0099 | 75% |
| V–S | 2.377 | 2 | 0.0030 | 0.0032 | 0.0042 | 0.0055 | 0.0076 | 0.0099 | 75% |
| V–S | 2.384 | 2 | 0.0031 | 0.0034 | 0.0044 | 0.0058 | 0.0082 | 0.0107 | 74% |
| V–S | 2.385 | 2 | 0.0031 | 0.0034 | 0.0044 | 0.0058 | 0.0082 | 0.0107 | 74% |
| V–S | 2.403 | 1 | 0.0031 | 0.0034 | 0.0044 | 0.0058 | 0.0082 | 0.0106 | 73% |
| V–S | 2.403 | 1 | 0.0031 | 0.0034 | 0.0044 | 0.0058 | 0.0082 | 0.0106 | 73% |
| V–S | 2.509 | 1 | 0.0037 | 0.0044 | 0.0065 | 0.0089 | 0.0128 | 0.0168 | 53% |
| V–S | 2.509 | 1 | 0.0037 | 0.0044 | 0.0065 | 0.0089 | 0.0128 | 0.0168 | 53% |
| V–S | 2.519 | 2 | 0.0037 | 0.0045 | 0.0066 | 0.0090 | 0.0130 | 0.0171 | 53% |
| V–S | 2.519 | 2 | 0.0037 | 0.0045 | 0.0066 | 0.0090 | 0.0130 | 0.0171 | 53% |
| V–S | 2.533 | 2 | 0.0038 | 0.0046 | 0.0068 | 0.0094 | 0.0136 | 0.0178 | 52% |
| V–S | 2.533 | 2 | 0.0038 | 0.0046 | 0.0068 | 0.0094 | 0.0136 | 0.0179 | 52% |
| V–S | 2.565 | 1 | 0.0040 | 0.0049 | 0.0073 | 0.0101 | 0.0146 | 0.0192 | 48% |
| V–S | 2.565 | 1 | 0.0040 | 0.0049 | 0.0073 | 0.0101 | 0.0146 | 0.0192 | 48% |
| Fe–S | 2.481 | 2 | 0.0040 | 0.0047 | 0.0070 | 0.0097 | 0.0141 | 0.0185 | 52% |
| Fe–S | 2.482 | 2 | 0.0040 | 0.0047 | 0.0070 | 0.0098 | 0.0141 | 0.0186 | 52% |
| Fe–S | 2.485 | 2 | 0.0038 | 0.0046 | 0.0069 | 0.0095 | 0.0138 | 0.0181 | 51% |
| Fe–S | 2.486 | 2 | 0.0039 | 0.0046 | 0.0069 | 0.0096 | 0.0139 | 0.0182 | 51% |
| Fe–S | 2.486 | 2 | 0.0038 | 0.0046 | 0.0068 | 0.0094 | 0.0136 | 0.0179 | 51% |
| Fe–S | 2.490 | 1 | 0.0041 | 0.0049 | 0.0073 | 0.0101 | 0.0146 | 0.0193 | 51% |
| Fe–S | 2.490 | 2 | 0.0039 | 0.0046 | 0.0068 | 0.0095 | 0.0137 | 0.0180 | 50% |
| Fe–S | 2.490 | 2 | 0.0039 | 0.0046 | 0.0069 | 0.0096 | 0.0138 | 0.0182 | 50% |
| Fe–S | 2.491 | 2 | 0.0039 | 0.0047 | 0.0070 | 0.0097 | 0.0141 | 0.0185 | 49% |
| Fe–S | 2.491 | 2 | 0.0041 | 0.0049 | 0.0073 | 0.0102 | 0.0147 | 0.0194 | 50% |
| Fe–S | 2.492 | 2 | 0.0039 | 0.0047 | 0.0071 | 0.0098 | 0.0142 | 0.0187 | 49% |
| Fe–S | 2.492 | 1 | 0.0041 | 0.0049 | 0.0073 | 0.0102 | 0.0147 | 0.0193 | 50% |
| Fe–S | 2.492 | 2 | 0.0039 | 0.0046 | 0.0069 | 0.0096 | 0.0138 | 0.0182 | 50% |
| Fe–S | 2.493 | 2 | 0.0041 | 0.0049 | 0.0073 | 0.0102 | 0.0148 | 0.0194 | 49% |
| Fe–S | 2.493 | 2 | 0.0041 | 0.0048 | 0.0072 | 0.0101 | 0.0146 | 0.0192 | 49% |
| Fe–S | 2.496 | 1 | 0.0039 | 0.0048 | 0.0072 | 0.0100 | 0.0144 | 0.0190 | 49% |
| Fe–S | 2.496 | 2 | 0.0041 | 0.0049 | 0.0073 | 0.0102 | 0.0147 | 0.0194 | 49% |
| Fe–S | 2.497 | 1 | 0.0039 | 0.0048 | 0.0072 | 0.0100 | 0.0145 | 0.0191 | 48% |
| Fe–S | 2.499 | 1 | 0.0039 | 0.0048 | 0.0073 | 0.0101 | 0.0146 | 0.0193 | 48% |
| Fe–S | 2.499 | 1 | 0.0040 | 0.0050 | 0.0075 | 0.0105 | 0.0152 | 0.0200 | 48% |
| Fe–S | 2.499 | 1 | 0.0042 | 0.0051 | 0.0078 | 0.0109 | 0.0157 | 0.0207 | 49% |
| Fe–S | 2.499 | 2 | 0.0041 | 0.0049 | 0.0074 | 0.0103 | 0.0149 | 0.0196 | 48% |
| Fe–S | 2.500 | 1 | 0.0040 | 0.0050 | 0.0076 | 0.0106 | 0.0153 | 0.0202 | 48% |
| Fe–S | 2.500 | 1 | 0.0040 | 0.0048 | 0.0072 | 0.0100 | 0.0145 | 0.0191 | 48% |
| Fe–S | 2.500 | 2 | 0.0041 | 0.0050 | 0.0074 | 0.0104 | 0.0150 | 0.0198 | 48% |
| Fe–S | 2.501 | 2 | 0.0041 | 0.0050 | 0.0074 | 0.0104 | 0.0150 | 0.0198 | 48% |
| Fe–S | 2.501 | 2 | 0.0041 | 0.0050 | 0.0075 | 0.0104 | 0.0151 | 0.0199 | 48% |
| Fe–S | 2.501 | 1 | 0.0040 | 0.0049 | 0.0074 | 0.0103 | 0.0149 | 0.0196 | 48% |
| Fe–S | 2.502 | 1 | 0.0042 | 0.0051 | 0.0078 | 0.0109 | 0.0159 | 0.0209 | 48% |
| Fe–S | 2.502 | 1 | 0.0042 | 0.0050 | 0.0076 | 0.0106 | 0.0154 | 0.0202 | 48% |
| Fe–S | 2.503 | 2 | 0.0041 | 0.0050 | 0.0074 | 0.0104 | 0.0151 | 0.0198 | 48% |
| Fe–S | 2.503 | 2 | 0.0041 | 0.0049 | 0.0074 | 0.0104 | 0.0150 | 0.0198 | 48% |
| Fe–S | 2.503 | 1 | 0.0040 | 0.0049 | 0.0074 | 0.0103 | 0.0148 | 0.0195 | 48% |
| Fe–S | 2.505 | 1 | 0.0042 | 0.0051 | 0.0077 | 0.0108 | 0.0157 | 0.0207 | 48% |
| Fe–S | 2.509 | 1 | 0.0042 | 0.0051 | 0.0078 | 0.0109 | 0.0158 | 0.0208 | 47% |
| Fe–S | 2.511 | 1 | 0.0043 | 0.0052 | 0.0079 | 0.0110 | 0.0160 | 0.0211 | 46% |
| Fe–S | 2.512 | 1 | 0.0042 | 0.0052 | 0.0078 | 0.0109 | 0.0159 | 0.0209 | 47% |
| Fe–S | 2.512 | 1 | 0.0043 | 0.0052 | 0.0079 | 0.0111 | 0.0161 | 0.0213 | 47% |
| Fe–S | 2.512 | 1 | 0.0042 | 0.0052 | 0.0078 | 0.0109 | 0.0159 | 0.0209 | 47% |
| Fe–S | 2.513 | 1 | 0.0043 | 0.0052 | 0.0079 | 0.0111 | 0.0161 | 0.0212 | 47% |
| Te–S | 3.256 | 1 | 0.0045 | 0.0079 | 0.0139 | 0.0202 | 0.0298 | 0.0396 | 20% |
| Te–S | 3.256 | 1 | 0.0044 | 0.0079 | 0.0138 | 0.0201 | 0.0298 | 0.0395 | 20% |
| Te–S | 3.343 | 1 | 0.0045 | 0.0081 | 0.0142 | 0.0207 | 0.0307 | 0.0407 | 16% |
| Te–S | 3.344 | 1 | 0.0045 | 0.0081 | 0.0142 | 0.0207 | 0.0307 | 0.0407 | 16% |
| Te–S | 3.643 | 2 | 0.0057 | 0.0135 | 0.0251 | 0.0370 | 0.0551 | 0.0733 | 6% |
| Te–S | 3.643 | 2 | 0.0057 | 0.0136 | 0.0252 | 0.0372 | 0.0554 | 0.0737 | 6% |
| Te–S | 3.735 | 2 | 0.0056 | 0.0128 | 0.0237 | 0.0349 | 0.0519 | 0.0690 | 5% |
| Te–S | 3.735 | 2 | 0.0056 | 0.0129 | 0.0238 | 0.0350 | 0.0521 | 0.0693 | 5% |
| V–Fe | 2.956 | 1 | 0.0049 | 0.0072 | 0.0124 | 0.0180 | 0.0266 | 0.0352 | 16% |
| V–Fe | 2.957 | 1 | 0.0049 | 0.0073 | 0.0125 | 0.0181 | 0.0268 | 0.0355 | 17% |
| V–Fe | 2.971 | 1 | 0.0048 | 0.0071 | 0.0121 | 0.0176 | 0.0260 | 0.0344 | 17% |
| V–Fe | 2.973 | 1 | 0.0048 | 0.0071 | 0.0122 | 0.0177 | 0.0261 | 0.0346 | 18% |
| Fe–Fe | 2.901 | 1 | 0.0046 | 0.0068 | 0.0116 | 0.0168 | 0.0248 | 0.0329 | 24% |
| Fe–Fe | 2.907 | 1 | 0.0046 | 0.0067 | 0.0115 | 0.0167 | 0.0246 | 0.0326 | 24% |
| Fe–Fe | 3.491 | 1 | 0.0050 | 0.0078 | 0.0136 | 0.0198 | 0.0293 | 0.0389 | 18% |
| Fe–Fe | 3.491 | 1 | 0.0051 | 0.0079 | 0.0138 | 0.0202 | 0.0299 | 0.0396 | 17% |
| Fe–Fe | 3.491 | 1 | 0.0050 | 0.0078 | 0.0137 | 0.0199 | 0.0294 | 0.0391 | 17% |
| Fe–Fe | 3.491 | 1 | 0.0050 | 0.0076 | 0.0133 | 0.0193 | 0.0285 | 0.0379 | 17% |
| Fe–Fe | 3.491 | 1 | 0.0050 | 0.0077 | 0.0134 | 0.0195 | 0.0289 | 0.0384 | 17% |
| Fe–Fe | 3.491 | 1 | 0.0051 | 0.0080 | 0.0140 | 0.0204 | 0.0302 | 0.0400 | 17% |
| Fe–Fe | 3.491 | 1 | 0.0050 | 0.0077 | 0.0135 | 0.0196 | 0.0290 | 0.0385 | 18% |
| Fe–Fe | 3.491 | 1 | 0.0050 | 0.0078 | 0.0137 | 0.0199 | 0.0294 | 0.0391 | 17% |
| Fe–Fe | 3.491 | 1 | 0.0050 | 0.0077 | 0.0133 | 0.0194 | 0.0287 | 0.0380 | 17% |
| Fe–Fe | 3.491 | 1 | 0.0050 | 0.0077 | 0.0135 | 0.0196 | 0.0291 | 0.0386 | 17% |
| Fe–Fe | 3.498 | 2 | 0.0051 | 0.0081 | 0.0141 | 0.0206 | 0.0305 | 0.0405 | 16% |
| Fe–Fe | 3.498 | 2 | 0.0051 | 0.0080 | 0.0140 | 0.0204 | 0.0302 | 0.0401 | 16% |
| Fe–Fe | 3.511 | 2 | 0.0051 | 0.0080 | 0.0139 | 0.0203 | 0.0300 | 0.0398 | 16% |
| Fe–Fe | 3.512 | 2 | 0.0050 | 0.0077 | 0.0134 | 0.0195 | 0.0289 | 0.0384 | 17% |
| Fe–Fe | 3.519 | 4 | 0.0051 | 0.0078 | 0.0137 | 0.0199 | 0.0295 | 0.0391 | 17% |
| Fe–Fe | 3.526 | 2 | 0.0051 | 0.0079 | 0.0138 | 0.0202 | 0.0298 | 0.0396 | 17% |
| Fe–Fe | 3.526 | 2 | 0.0050 | 0.0077 | 0.0134 | 0.0194 | 0.0288 | 0.0382 | 17% |
| Fe–Fe | 3.540 | 2 | 0.0051 | 0.0080 | 0.0139 | 0.0203 | 0.0300 | 0.0399 | 17% |
| Fe–Fe | 3.540 | 2 | 0.0051 | 0.0079 | 0.0138 | 0.0201 | 0.0298 | 0.0395 | 18% |
| Fe–Fe | 3.546 | 2 | 0.0049 | 0.0075 | 0.0129 | 0.0188 | 0.0278 | 0.0368 | 20% |
| Fe–Fe | 3.549 | 2 | 0.0049 | 0.0074 | 0.0129 | 0.0188 | 0.0277 | 0.0368 | 20% |
| Fe–Fe | 3.550 | 2 | 0.0049 | 0.0075 | 0.0131 | 0.0190 | 0.0281 | 0.0373 | 20% |
| Fe–Fe | 3.553 | 2 | 0.0049 | 0.0075 | 0.0130 | 0.0190 | 0.0281 | 0.0372 | 19% |
| Fe–Fe | 3.554 | 1 | 0.0048 | 0.0072 | 0.0125 | 0.0181 | 0.0268 | 0.0355 | 20% |
| Fe–Fe | 3.556 | 2 | 0.0049 | 0.0074 | 0.0128 | 0.0186 | 0.0275 | 0.0365 | 20% |
| Fe–Fe | 3.559 | 1 | 0.0048 | 0.0073 | 0.0126 | 0.0183 | 0.0270 | 0.0359 | 20% |
| Fe–Fe | 3.559 | 2 | 0.0049 | 0.0074 | 0.0128 | 0.0186 | 0.0275 | 0.0364 | 20% |
| Fe–Fe | 3.568 | 1 | 0.0048 | 0.0072 | 0.0124 | 0.0180 | 0.0267 | 0.0354 | 21% |
| Fe–Fe | 3.568 | 1 | 0.0048 | 0.0072 | 0.0123 | 0.0179 | 0.0264 | 0.0350 | 20% |
| Fe–Fe | 3.572 | 1 | 0.0048 | 0.0073 | 0.0125 | 0.0182 | 0.0269 | 0.0357 | 20% |
| Fe–Fe | 3.574 | 1 | 0.0048 | 0.0071 | 0.0123 | 0.0178 | 0.0264 | 0.0350 | 20% |
| Te–Te | 2.725 | 1 | 0.0015 | 0.0019 | 0.0029 | 0.0042 | 0.0061 | 0.0080 | 84% |
| Te–Te | 2.725 | 1 | 0.0015 | 0.0019 | 0.0029 | 0.0042 | 0.0061 | 0.0080 | 84% |
| Te–Te | 3.028 | 1 | 0.0031 | 0.0067 | 0.0125 | 0.0185 | 0.0276 | 0.0367 | 52% |
| Te–Te | 3.028 | 1 | 0.0031 | 0.0067 | 0.0125 | 0.0185 | 0.0276 | 0.0367 | 52% |
| Te–Te | 3.083 | 1 | 0.0032 | 0.0071 | 0.0134 | 0.0198 | 0.0296 | 0.0393 | 48% |
| Te–Te | 3.083 | 1 | 0.0032 | 0.0071 | 0.0133 | 0.0198 | 0.0295 | 0.0392 | 48% |
| Te–Te | 3.491 | 1 | 0.0069 | 0.0226 | 0.0443 | 0.0663 | 0.0992 | 0.1322 | 53% |
| Te–Te | 3.491 | 1 | 0.0081 | 0.0285 | 0.0561 | 0.0839 | 0.1257 | 0.1675 | 48% |
| Te–Te | 3.491 | 1 | 0.0068 | 0.0224 | 0.0438 | 0.0655 | 0.0981 | 0.1307 | 54% |
| Te–Te | 3.491 | 1 | 0.0081 | 0.0286 | 0.0563 | 0.0842 | 0.1261 | 0.1680 | 48% |

Where a shell is narrow, a measurement sees its thermal σ² and the static variance of its lengths added together. By kind, and split at any gap of over 0.2 Å, these are:

| Pair | Contacts in the primitive cell | Mean length (Å) | Static variance (Å²) | Thermal σ² at 20 K (Å²) | At 300 K | Range of lengths (Å) | Range of σ² at 300 K |
| --- | --- | --- | --- | --- | --- | --- | --- |
| V–S | 24 | 2.456 | 0.0056 | 0.0034 | 0.0075 | 2.373 to 2.565 | 0.0055 to 0.0101 |
| Fe–S | 60 | 2.496 | 0.0001 | 0.0040 | 0.0102 | 2.481 to 2.513 | 0.0094 to 0.0111 |
| Te–S from 3.26 Å | 4 | 3.300 | 0.0019 | 0.0045 | 0.0204 | 3.256 to 3.344 | 0.0201 to 0.0207 |
| Te–S from 3.64 Å | 8 | 3.689 | 0.0021 | 0.0056 | 0.0360 | 3.643 to 3.735 | 0.0349 to 0.0372 |
| V–Fe | 4 | 2.964 | 0.0001 | 0.0048 | 0.0178 | 2.956 to 2.973 | 0.0176 to 0.0181 |
| Fe–Fe from 2.90 Å | 2 | 2.904 | 0.0000 | 0.0046 | 0.0167 | 2.901 to 2.907 | 0.0167 to 0.0168 |
| Fe–Fe from 3.49 Å | 48 | 3.527 | 0.0007 | 0.0050 | 0.0194 | 3.491 to 3.574 | 0.0178 to 0.0206 |
| Te–Te from 2.73 Å | 2 | 2.725 | 0.0000 | 0.0015 | 0.0042 | 2.725 to 2.725 | 0.0042 to 0.0042 |
| Te–Te from 3.03 Å | 4 | 3.055 | 0.0008 | 0.0032 | 0.0192 | 3.028 to 3.083 | 0.0185 to 0.0198 |
| Te–Te from 3.49 Å | 4 | 3.491 | 0.0000 | 0.0075 | 0.0750 | 3.491 to 3.491 | 0.0655 to 0.0842 |

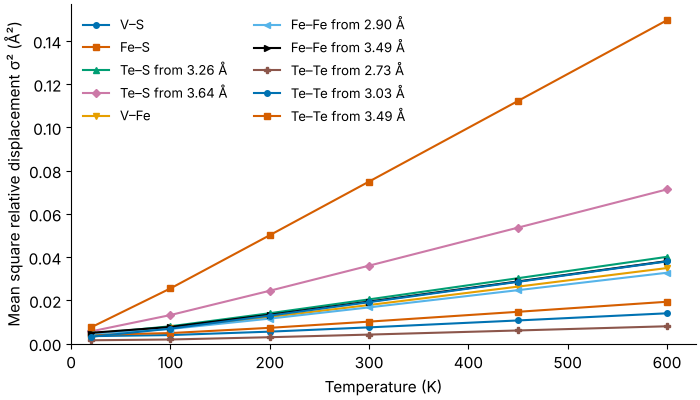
The mean σ² of each kind of near contact in S938. A stiff bond has a small value that rises slowly.

#### Pair distribution

Every pair within 13.5 Å adds a Gaussian of variance σ² at its distance. With ρᵢⱼ(r) the pairs of two elements per Å and per atom, each counted from both of its atoms, ρ the atoms per Å³ and w an element's weight, G(r) = Σ wᵢ·wⱼ·ρᵢⱼ(r)/(⟨w⟩²·r) − 4πr·ρ. Here ρ = 1/17.960. For X-rays w is taken as the atomic number, and for neutrons it is the natural element's scattering length in pymatgen's table. That length is negative for V, whose pairs with the other elements give negative peaks. At 300 K, in 1/Å²:

| r (Å) | X-rays | neutrons |
| --- | --- | --- |
| 1.20 | −0.84 | −0.84 |
| 1.30 | −0.91 | −0.91 |
| 1.40 | −0.98 | −0.98 |
| 1.50 | −1.05 | −1.05 |
| 1.60 | −1.12 | −1.12 |
| 1.70 | −1.19 | −1.19 |
| 1.80 | −1.26 | −1.26 |
| 1.90 | −1.33 | −1.33 |
| 2.00 | −1.40 | −1.40 |
| 2.10 | −1.47 | −1.47 |
| 2.20 | −1.42 | −1.44 |
| 2.30 | −0.33 | −0.56 |
| 2.40 | 2.28 | 2.63 |
| 2.50 | 3.27 | 4.80 |
| 2.60 | 1.23 | 1.98 |
| 2.70 | 0.06 | −0.56 |
| 2.80 | −0.81 | −1.27 |
| 2.90 | −0.97 | −1.35 |
| 3.00 | −0.64 | −1.40 |
| 3.10 | −0.66 | −1.50 |
| 3.20 | −0.73 | −1.06 |
| 3.30 | 0.05 | 1.04 |
| 3.40 | 2.13 | 5.26 |
| 3.50 | 3.79 | 8.53 |
| 3.60 | 2.67 | 6.86 |
| 3.70 | 0.14 | 2.24 |
| 3.80 | −1.46 | −1.02 |
| 3.90 | −1.90 | −2.19 |
| 4.00 | −1.58 | −2.23 |
| 4.10 | −0.76 | −1.54 |
| 4.20 | 0.33 | −0.18 |
| 4.30 | 1.07 | 0.97 |
| 4.40 | 1.04 | 1.01 |
| 4.50 | 0.77 | 0.42 |
| 4.60 | 0.46 | −0.27 |
| 4.70 | −0.08 | −0.89 |
| 4.80 | −0.46 | −0.85 |
| 4.90 | −0.46 | 0.01 |
| 5.00 | −0.79 | 0.21 |
| 5.10 | −1.64 | −1.13 |
| 5.20 | −2.17 | −2.50 |
| 5.30 | −1.74 | −2.43 |
| 5.40 | −0.05 | −0.39 |
| 5.50 | 2.18 | 2.69 |
| 5.60 | 2.67 | 3.64 |
| 5.70 | 0.93 | 1.54 |
| 5.80 | −0.56 | −0.14 |
| 5.90 | −0.06 | 1.27 |
| 6.00 | 1.70 | 4.72 |
| 6.10 | 2.44 | 6.47 |
| 6.20 | 0.91 | 4.21 |
| 6.30 | −1.39 | 0.14 |
| 6.40 | −2.73 | −2.62 |
| 6.50 | −2.83 | −3.38 |
| 6.60 | −2.11 | −2.89 |
| 6.70 | −1.13 | −1.86 |
| 6.80 | −0.25 | −0.65 |
| 6.90 | 0.39 | 0.58 |
| 7.00 | 0.60 | 1.29 |
| 7.10 | 0.15 | 0.72 |
| 7.20 | −0.31 | −0.38 |
| 7.30 | 0.37 | −0.01 |
| 7.40 | 1.95 | 1.87 |
| 7.50 | 2.53 | 2.70 |
| 7.60 | 1.48 | 1.50 |
| 7.70 | 0.45 | 0.74 |
| 7.80 | 0.59 | 1.76 |
| 7.90 | 0.86 | 2.49 |
| 8.00 | 0.41 | 1.46 |

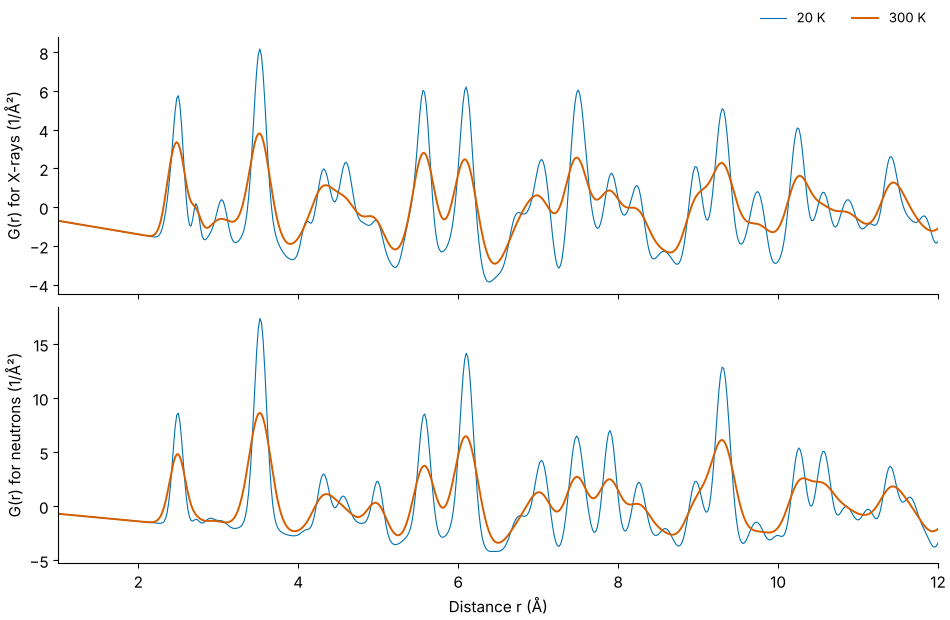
The reduced pair distribution function of S938 at 20 and 300 K, weighted for X-rays and for neutrons. The peaks' widths come from harmonic vibration alone, with no instrument's blur.

#### Kinetic energies and isotopes

An atom's kinetic energy K is half of its share of every mode's energy, and its mean force constant is its mass times its mean square angular frequency. K exceeds the classical 3kT/2 by an amount that, when hot, goes as the force constant over the mass, so among one element's sites the stiffest draws the heavy isotopes most. Modes too soft to count elsewhere are given their classical energy here. For a nominal isotope one unit heavier than the element's mean mass m, whether or not it has one, ln β = (K/kT − 3/2)/(m + 1), to first order in the mass. For the first site below at 300 K that is (43.636/25.852 − 1.5)/(32.06 + 1) = 5.68×10⁻³. Between two phases at equilibrium the difference of their 1000 ln β is the vibrational part of the fractionation, per thousand. In the heaviest elements the nucleus's size matters more.

| Element | Atoms | Nearest neighbour (Å) | K at 20 K (meV) | K at 300 K | K at 600 K | Force constant (N/m) | 1000 ln β at 300 K | At 600 K |
| --- | --- | --- | --- | --- | --- | --- | --- | --- |
| S | 1 | 2.377 | 22.796 | 43.636 | 80.043 | 127 | 5.68 | 1.46 |
| S | 1 | 2.373 | 22.601 | 43.562 | 80.005 | 125 | 5.60 | 1.43 |
| S | 1 | 2.486 | 23.645 | 43.723 | 80.082 | 129 | 5.79 | 1.48 |
| S | 1 | 2.491 | 24.113 | 43.920 | 80.185 | 135 | 6.02 | 1.54 |
| S | 1 | 2.481 | 20.995 | 42.760 | 79.584 | 104 | 4.66 | 1.19 |
| S | 1 | 2.493 | 20.850 | 42.703 | 79.555 | 102 | 4.59 | 1.17 |
| S | 1 | 2.486 | 22.837 | 43.445 | 79.939 | 122 | 5.46 | 1.39 |
| S | 1 | 2.496 | 20.759 | 42.673 | 79.539 | 101 | 4.56 | 1.16 |
| S | 1 | 2.373 | 22.600 | 43.562 | 80.004 | 125 | 5.60 | 1.43 |
| S | 1 | 2.377 | 22.798 | 43.637 | 80.044 | 127 | 5.69 | 1.46 |
| S | 1 | 2.492 | 24.104 | 43.916 | 80.183 | 135 | 6.01 | 1.54 |
| S | 1 | 2.485 | 23.653 | 43.726 | 80.084 | 129 | 5.79 | 1.48 |
| S | 1 | 2.491 | 20.824 | 42.692 | 79.549 | 102 | 4.58 | 1.17 |
| S | 1 | 2.482 | 21.025 | 42.772 | 79.590 | 104 | 4.67 | 1.19 |
| S | 1 | 2.490 | 22.736 | 43.403 | 79.917 | 121 | 5.41 | 1.38 |
| S | 1 | 2.493 | 20.842 | 42.705 | 79.556 | 102 | 4.59 | 1.17 |
| V | 1 | 2.385 | 15.493 | 41.374 | 78.880 | 108 | 1.93 | 0.49 |
| V | 1 | 2.373 | 15.756 | 41.485 | 78.938 | 112 | 2.02 | 0.51 |
| V | 1 | 2.373 | 15.756 | 41.485 | 78.938 | 112 | 2.02 | 0.51 |
| V | 1 | 2.384 | 15.492 | 41.375 | 78.880 | 108 | 1.93 | 0.49 |
| Fe | 1 | 2.486 | 12.204 | 40.236 | 78.292 | 65 | 0.99 | 0.25 |
| Fe | 1 | 2.482 | 12.122 | 40.216 | 78.282 | 65 | 0.98 | 0.25 |
| Fe | 1 | 2.490 | 12.245 | 40.245 | 78.297 | 66 | 1.00 | 0.25 |
| Fe | 1 | 2.496 | 12.267 | 40.236 | 78.292 | 65 | 0.99 | 0.25 |
| Fe | 1 | 2.490 | 12.302 | 40.256 | 78.303 | 66 | 1.01 | 0.25 |
| Fe | 1 | 2.481 | 12.093 | 40.212 | 78.280 | 64 | 0.98 | 0.25 |
| Fe | 1 | 2.485 | 12.234 | 40.241 | 78.295 | 66 | 1.00 | 0.25 |
| Fe | 1 | 2.486 | 12.224 | 40.242 | 78.295 | 66 | 1.00 | 0.25 |
| Fe | 1 | 2.493 | 12.251 | 40.234 | 78.291 | 65 | 0.99 | 0.25 |
| Fe | 1 | 2.492 | 12.305 | 40.256 | 78.302 | 66 | 1.01 | 0.25 |
| Te | 1 | 2.725 | 7.863 | 39.465 | 77.902 | 70 | 0.21 | 0.05 |
| Te | 1 | 2.725 | 7.815 | 39.463 | 77.901 | 70 | 0.21 | 0.05 |
| Te | 1 | 2.725 | 7.865 | 39.465 | 77.902 | 70 | 0.21 | 0.05 |
| Te | 1 | 2.725 | 7.813 | 39.463 | 77.901 | 70 | 0.21 | 0.05 |

### Limits

As a test, six supercells were drawn from the harmonic phonons' own distribution of displacements, with zero-point motion. This is the rms force that the harmonic constants miss in them, as a share of the whole, at the first of 100, 300 and 600 K where it passes 40%. The test's supercell is smaller than the phonons', and has harmonic constants of its own. A large share need not shift an element's mean frequency much.

| T (K) | All atoms of S938 | S | V | Fe | Te |
| --- | --- | --- | --- | --- | --- |
| 300 | 33% | 30% | 34% | 38% | 42% |
| 600 | 48% | 42% | 50% | 50% | 68% |

The motion is harmonic, so the peaks are symmetric. These values have no error bar of their own. With the force constants interpolated between the supercell's own wave vectors, S938 has imaginary modes down to 1.80i THz, which are left out of any sum that meets them. At q = (1/4, 1/4, 0) in the conventional cell's reciprocal axes, interpolation gives 1.61i THz, and a supercell that holds that wave vector gives 2.12i THz. So the structure may distort when cold, and values that hang on the lowest modes are unsure. The potential has no spins, so magnetic order, its heat capacity and its coupling to the lattice are left out. In S938 48% of the rms force at 600 K isn't harmonic, so its values at that temperature and above are rough. For Te in S938 42% of the rms force isn't harmonic at 300 K, so that element's motion is rough from there. No separate long-range electric term is added to the phonons, so the splitting of longitudinal from transverse optical modes is missing at Γ and rough near it. A shell ends at the widest gap in its distances that begins within 1.35 times the shortest. For loose contacts a small change of structure can move that end far, so their counts and means can't be compared between polymorphs. The Te–S contacts stop at 3.735 Å, and the next is at 4.773 Å.
